# Simulated properties of Ga2Sb5F21, polymorph S7

The nominal charges in Ga2Sb5F21 are Ga +3, Sb +3 and F -1. A structure search gave the polymorphs and their orderings their names. “The learned potential” is the interatomic potential of that search. These logs supplement a report on the compound, whose other calculations supply the inputs that aren't derived here.

S7, an ordered state, as relaxed in r²SCAN+rVV10 with no U, in fractional coordinates:
P1; a 4.681, b 8.020, c 11.984, α 71.9, β 85.9, γ 77.3
Ga 0.150 0.632 0.548
Ga 0.877 0.313 0.637
Sb 0.567 0.994 0.915
Sb 0.486 0.000 0.549
Sb 0.947 0.224 0.204
Sb 0.158 0.547 0.888
Sb 0.411 0.693 0.235
F 0.238 0.282 0.925
F 0.039 0.454 0.495
F 0.965 0.851 0.899
F 0.747 0.535 0.912
F 0.783 0.169 0.554
F 0.568 0.751 0.062
F 0.890 0.070 0.360
F 0.241 0.153 0.667
F 0.744 0.203 0.786
F 0.234 0.792 0.621
F 0.657 0.881 0.702
F 0.513 0.472 0.600
F 0.755 0.765 0.264
F 0.304 0.745 0.407
F 0.746 0.069 0.023
F 0.235 0.954 0.176
F 0.331 0.223 0.256
F 0.997 0.489 0.693
F 0.773 0.779 0.516
F 0.186 0.503 0.056
F 0.799 0.429 0.269
Ga has 6 F at 1.83–1.95 Å; Sb has 3 to 5 F at 1.90–2.25 Å.
By those neighbours, the Ga polyhedra share corners and edges with one another and form chains; the Sb polyhedra share corners with one another and form isolated groups. All the bonds between cations and anions together form isolated groups and a three-dimensional network.

A calculation below may use another cell or other axes, or relax the structure again.

## Thermal expansion and heat capacity of polymorph S7

The phonons here are calculated in the learned interatomic potential that was used for the structure search.

A harmonic crystal doesn't expand. A real one does because its frequencies change with strain, so that straining it can lower the phonons' free energy at the cost of some elastic energy. Two routes are taken. The first expands to first order about the static structure, which gives every direction. The second finds the least of the free energy over several volumes, which also gives the bulk modulus against temperature, but it keeps the static shape of the cell at each volume. Neither includes the change of frequency that the phonons' own amplitudes bring.

### Polymorph S7

The structure (P1, 28 atoms) was taken from DFT and relaxed again in the learned potential, since phonons need a structure at rest in the forces that are used. Its volume went from 14.903 to 15.121 Å³ per atom, a change of 1.5%, and the furthest that an atom moved within the cell was 0.107 Å. The conventional cell is then a = 4.689, b = 8.047 and c = 12.080 Å, with α = 72.0°, β = 85.9° and γ = 77.6°.

The force constants come from moving each of the 28 atoms of the primitive cell by ±0.02 Å along three axes, in a supercell of 2324 atoms. On a mesh of 14×8×6 wave vectors, which avoids Γ, the frequencies reach 19.89 THz and average 8.02 THz. As interpolated, the lowest is imaginary, at 0.31i THz, and the 0.05% of the modes that are imaginary or under 0.1 THz are left out of every sum.

The softest interpolated modes were calculated again in supercells that hold their wave vectors, which are given in the conventional cell's reciprocal axes.

| q | Atoms in the supercell | Lowest mode as interpolated (THz) | Calculated directly (THz) |
| --- | --- | --- | --- |
| (−1/9, −1/6, −1/18) | 504 | 0.42i | 0.38 |
| (1/8, 1/8, 0) | 224 | 0.42i | 0.41 |

The mesh's modes are spread as follows, per atom of the crystal. Each mode is divided among the elements by their shares of its kinetic energy.

| Frequency (THz) | All | F | Ga | Sb |
| --- | --- | --- | --- | --- |
| 0.00 to 0.66 | 0.0142 | 0.0052 | 0.0012 | 0.0079 |
| 0.66 to 1.33 | 0.1116 | 0.0465 | 0.0065 | 0.0586 |
| 1.33 to 1.99 | 0.1893 | 0.0885 | 0.0097 | 0.0911 |
| 1.99 to 2.65 | 0.1994 | 0.1060 | 0.0107 | 0.0827 |
| 2.65 to 3.32 | 0.1870 | 0.1171 | 0.0089 | 0.0610 |
| 3.32 to 3.98 | 0.1835 | 0.1215 | 0.0103 | 0.0516 |
| 3.98 to 4.64 | 0.1624 | 0.1177 | 0.0109 | 0.0338 |
| 4.64 to 5.31 | 0.1314 | 0.1038 | 0.0133 | 0.0142 |
| 5.31 to 5.97 | 0.1079 | 0.0876 | 0.0113 | 0.0090 |
| 5.97 to 6.63 | 0.1371 | 0.1156 | 0.0093 | 0.0122 |
| 6.63 to 7.30 | 0.1855 | 0.1620 | 0.0114 | 0.0121 |
| 7.30 to 7.96 | 0.1462 | 0.1225 | 0.0140 | 0.0097 |
| 7.96 to 8.62 | 0.1844 | 0.1522 | 0.0124 | 0.0199 |
| 8.62 to 9.28 | 0.1113 | 0.0930 | 0.0094 | 0.0089 |
| 9.28 to 9.95 | 0.0833 | 0.0636 | 0.0151 | 0.0047 |
| 9.95 to 10.61 | 0.0300 | 0.0200 | 0.0080 | 0.0020 |
| 10.61 to 11.27 | 0.0504 | 0.0416 | 0.0071 | 0.0016 |
| 11.27 to 11.94 | 0.0374 | 0.0354 | 0.0011 | 0.0009 |
| 11.94 to 12.60 | 0.0629 | 0.0551 | 0.0070 | 0.0008 |
| 12.60 to 13.26 | 0.0237 | 0.0209 | 0.0015 | 0.0012 |
| 13.26 to 13.93 | 0.0540 | 0.0467 | 0.0048 | 0.0025 |
| 13.93 to 14.59 | 0.0422 | 0.0362 | 0.0037 | 0.0023 |
| 14.59 to 15.25 | 0.0567 | 0.0485 | 0.0055 | 0.0027 |
| 15.25 to 15.92 | 0.0885 | 0.0770 | 0.0075 | 0.0041 |
| 15.92 to 16.58 | 0.0902 | 0.0780 | 0.0052 | 0.0070 |
| 16.58 to 17.24 | 0.0717 | 0.0621 | 0.0022 | 0.0074 |
| 17.24 to 17.91 | 0.0443 | 0.0400 | 0.0019 | 0.0025 |
| 17.91 to 18.57 | 0.0694 | 0.0603 | 0.0011 | 0.0080 |
| 18.57 to 19.23 | 0.0857 | 0.0750 | 0.0018 | 0.0089 |
| 19.23 to 19.90 | 0.0572 | 0.0501 | 0.0013 | 0.0057 |

#### Heat capacity and entropy

With x = hν/kT, a mode adds k·x²eˣ/(eˣ − 1)² to the heat capacity, k[x/(eˣ − 1) − ln(1 − e⁻ˣ)] to the entropy, and hν/2 + kT ln(1 − e⁻ˣ) to the free energy. These are averaged over the mesh, and given per atom. The mean square frequency is 93.84 THz², which corresponds to a Debye temperature of (h/k)·√(5⟨ν²⟩/3) = 600 K.

| T (K) | Free energy (meV) | Energy (meV) | Entropy (k) | Cv (k) | Cv (J/(g K)) |
| --- | --- | --- | --- | --- | --- |
| 0 | 49.76 | 49.76 | 0.0000 | 0.0000 | 0.0000 |
| 30 | 49.61 | 50.07 | 0.1772 | 0.3502 | 0.0711 |
| 40 | 49.41 | 50.45 | 0.3023 | 0.5273 | 0.1070 |
| 50 | 49.09 | 50.98 | 0.4383 | 0.6964 | 0.1413 |
| 75 | 47.76 | 52.90 | 0.7946 | 1.0758 | 0.2183 |
| 100 | 45.67 | 55.57 | 1.1485 | 1.3894 | 0.2819 |
| 125 | 42.83 | 58.84 | 1.4870 | 1.6451 | 0.3339 |
| 150 | 39.28 | 62.62 | 1.8061 | 1.8549 | 0.3764 |
| 200 | 30.22 | 71.34 | 2.3858 | 2.1698 | 0.4403 |
| 250 | 18.82 | 81.17 | 2.8945 | 2.3838 | 0.4837 |
| 300 | 5.36 | 91.78 | 3.3429 | 2.5307 | 0.5135 |
| 350 | −9.92 | 102.92 | 3.7412 | 2.6336 | 0.5344 |
| 400 | −26.82 | 114.43 | 4.0979 | 2.7074 | 0.5494 |
| 450 | −45.18 | 126.22 | 4.4201 | 2.7617 | 0.5604 |
| 500 | −64.87 | 138.21 | 4.7133 | 2.8025 | 0.5687 |
| 600 | −107.77 | 162.62 | 5.2296 | 2.8585 | 0.5801 |
| 700 | −154.79 | 187.42 | 5.6731 | 2.8938 | 0.5872 |
| 800 | −205.38 | 212.47 | 6.0611 | 2.9174 | 0.5920 |
| 900 | −259.12 | 237.68 | 6.4058 | 2.9340 | 0.5954 |
| 1000 | −315.68 | 263.02 | 6.7155 | 2.9459 | 0.5978 |

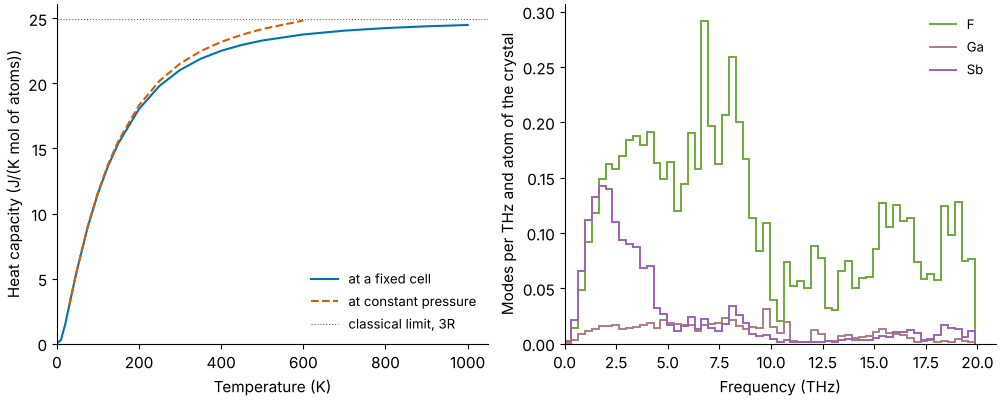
The lattice's heat capacity in S7 (left), and the density of the phonons from which it comes, divided among the elements by their shares of each mode's kinetic energy (right). The curve at constant pressure ends before the strain from warming passes 1.7% in the mean or 3% in one direction.

#### Stiffness

The cell was strained by ±0.6% in each of the six Voigt directions, with shears as engineering strains, and its atoms were relaxed each time. x, y and z are the Cartesian axes in which the conventional cell's unit vectors are a = (1.000, 0.000, −0.001), b = (0.214, 0.977, 0.000), c = (0.073, 0.301, 0.951). Stresses are in GPa, and positive in tension.

| Strain | xx | yy | zz | yz | xz | xy | Energy (meV/atom) | Largest shift (Å) |
| --- | --- | --- | --- | --- | --- | --- | --- | --- |
| +xx | 0.289 | 0.132 | 0.053 | 0.002 | −0.007 | 0.018 | 0.083 | 0.020 |
| −xx | −0.307 | −0.142 | −0.057 | −0.003 | 0.007 | −0.018 | 0.086 | 0.018 |
| +yy | 0.131 | 0.311 | 0.079 | −0.011 | −0.009 | 0.012 | 0.089 | 0.030 |
| −yy | −0.141 | −0.318 | −0.086 | 0.012 | 0.008 | −0.012 | 0.090 | 0.030 |
| +zz | 0.053 | 0.080 | 0.208 | −0.017 | −0.025 | 0.000 | 0.059 | 0.028 |
| −zz | −0.057 | −0.086 | −0.219 | 0.017 | 0.025 | 0.000 | 0.061 | 0.027 |
| +yz | 0.002 | −0.013 | −0.019 | 0.052 | 0.007 | −0.007 | 0.017 | 0.013 |
| −yz | −0.003 | 0.010 | 0.015 | −0.052 | −0.008 | 0.007 | 0.015 | 0.014 |
| +xz | −0.007 | −0.008 | −0.026 | 0.007 | 0.037 | −0.003 | 0.012 | 0.013 |
| −xz | 0.007 | 0.008 | 0.024 | −0.008 | −0.038 | 0.003 | 0.011 | 0.014 |
| +xy | 0.018 | 0.010 | −0.001 | −0.007 | −0.002 | 0.143 | 0.042 | 0.022 |
| −xy | −0.019 | −0.013 | −0.001 | 0.007 | 0.002 | −0.143 | 0.042 | 0.022 |

Each column of the stiffness is the difference between two such stresses over 0.012. So C₁₁ = (0.289 − (−0.307))/0.012 = 49.7 GPa. Making the matrix symmetric and giving it the relaxed structure's symmetry changes no entry by more than 0.1 GPa.

| C (GPa) | xx | yy | zz | yz | xz | xy |
| --- | --- | --- | --- | --- | --- | --- |
| xx | 49.7 | 22.7 | 9.2 | 0.4 | −1.2 | 3.0 |
| yy | 22.7 | 52.4 | 13.8 | −1.9 | −1.4 | 2.0 |
| zz | 9.2 | 13.8 | 35.6 | −2.8 | −4.2 | 0.0 |
| yz | 0.4 | −1.9 | −2.8 | 8.7 | 1.2 | −1.2 |
| xz | −1.2 | −1.4 | −4.2 | 1.2 | 6.2 | −0.4 |
| xy | 3.0 | 2.0 | 0.0 | −1.2 | −0.4 | 23.8 |

Its least eigenvalue is 5.4 GPa, so it resists every strain. Its inverse is the compliance S, and one over the sum of S's upper left nine entries is the static bulk modulus under even pressure, 22.3 GPa.

#### Grüneisen parameters

The force constants were calculated again in each of the twelve strained cells. A mode with eigenvector e and angular frequency ω then has γᵢ = −⟨e|∂D/∂εᵢ|e⟩/(2ω²) = −∂ln ω/∂εᵢ, where D is the dynamical matrix, and its volume parameter is the mean of γ along x, y and z. The optical modes at Γ are these. Modes within 0.005 THz share their mean. No separate long-range electric term is added to the phonons, so the splitting of longitudinal from transverse optical modes is missing at Γ and rough near it.

| Mode | THz | Mostly | γ xx | γ yy | γ zz | γ volume |
| --- | --- | --- | --- | --- | --- | --- |
| 4 | 0.67 | Sb 45% | 3.60 | −1.83 | 0.43 | 0.73 |
| 5 | 1.05 | Sb 65% | 0.88 | 1.27 | 1.93 | 1.36 |
| 6 | 1.27 | Sb 45% | 1.00 | 0.20 | 2.45 | 1.22 |
| 7 | 1.41 | Sb 69% | 1.92 | 3.25 | 3.13 | 2.77 |
| 8 | 1.70 | Sb 51% | 1.98 | 2.87 | 4.20 | 3.02 |
| 9 | 1.75 | Sb 59% | 1.59 | 4.04 | 1.23 | 2.29 |
| 10 | 1.87 | F 56% | 0.25 | 1.41 | 1.87 | 1.18 |
| 11 | 1.99 | F 54% | 0.91 | 1.29 | 1.56 | 1.25 |
| 12 | 2.24 | Sb 58% | 1.06 | 1.48 | 1.77 | 1.44 |
| 13 | 2.28 | F 74% | 1.52 | 0.76 | 2.80 | 1.70 |
| 14 | 2.53 | F 71% | 1.42 | 1.99 | 1.01 | 1.47 |
| 15 | 2.66 | F 67% | 2.34 | 0.83 | 2.33 | 1.83 |
| 16 | 2.69 | F 78% | 2.80 | 0.59 | 1.98 | 1.79 |
| 17 | 2.87 | F 57% | 1.01 | 0.14 | 1.18 | 0.78 |
| 18 | 2.98 | F 71% | 1.22 | 0.95 | 0.48 | 0.88 |
| 19 | 3.04 | F 74% | 0.49 | 0.90 | 1.22 | 0.87 |
| 20 | 3.26 | F 68% | 0.81 | 0.11 | 1.29 | 0.74 |
| 21 | 3.47 | F 67% | 0.10 | 1.38 | 1.82 | 1.10 |
| 22 | 3.57 | F 73% | 1.37 | 1.40 | 1.15 | 1.31 |
| 23 | 3.70 | F 83% | 2.44 | 0.63 | 1.21 | 1.43 |
| 24 | 3.80 | F 65% | 1.70 | 2.13 | 1.52 | 1.78 |
| 25 | 3.96 | F 63% | 0.90 | 2.03 | 1.11 | 1.34 |
| 26 | 4.12 | F 60% | 0.59 | 1.62 | 0.38 | 0.86 |
| 27 | 4.34 | F 70% | 0.96 | 1.76 | 0.78 | 1.17 |
| 28 | 4.41 | F 78% | 0.29 | 1.96 | 0.35 | 0.87 |
| 29 | 4.54 | F 55% | 1.01 | 1.16 | 0.92 | 1.03 |
| 30 | 4.66 | F 86% | 1.04 | 0.97 | 0.81 | 0.94 |
| 31 | 4.84 | F 83% | 0.61 | 0.72 | 0.29 | 0.54 |
| 32 | 5.12 | F 75% | 1.52 | 1.01 | 0.56 | 1.03 |
| 33 | 5.15 | F 85% | 0.91 | 1.62 | 0.51 | 1.01 |
| 34 | 5.39 | F 82% | 0.56 | 1.01 | 0.98 | 0.85 |
| 35 | 5.73 | F 81% | 0.62 | 0.71 | 0.69 | 0.67 |
| 36 | 5.75 | F 82% | 1.09 | 1.25 | 0.37 | 0.90 |
| 37 | 6.02 | F 80% | 0.73 | 0.82 | 0.66 | 0.74 |
| 38 | 6.32 | F 88% | 0.32 | 0.02 | 1.00 | 0.45 |
| 39 | 6.39 | F 90% | 0.36 | 0.42 | 0.28 | 0.35 |
| 40 | 6.44 | F 78% | 0.51 | 0.84 | 0.61 | 0.65 |
| 41 | 6.65 | F 91% | 0.43 | 0.79 | 0.66 | 0.63 |
| 42 | 6.72 | F 89% | 0.23 | 1.06 | 0.55 | 0.61 |
| 43 | 6.91 | F 90% | 0.21 | 0.47 | 0.47 | 0.38 |
| 44 | 7.01 | F 68% | 0.09 | 0.70 | 0.47 | 0.42 |
| 45 | 7.16 | F 82% | 0.58 | 0.42 | 0.63 | 0.54 |
| 46 | 7.24 | F 87% | 0.39 | 0.59 | 0.94 | 0.64 |
| 47 | 7.56 | F 87% | 0.41 | 0.57 | 0.33 | 0.44 |
| 48 | 7.63 | F 85% | 0.46 | 0.43 | 0.17 | 0.35 |
| 49 | 7.79 | F 81% | 0.39 | 1.06 | 0.38 | 0.61 |
| 50 | 8.06 | F 81% | 0.47 | 0.78 | 0.41 | 0.55 |
| 51 | 8.18 | F 84% | 0.57 | 0.70 | 0.31 | 0.53 |
| 52 | 8.31 | F 53% | 0.12 | 0.50 | 0.34 | 0.32 |
| 53 | 8.43 | F 88% | 0.78 | 1.00 | 0.20 | 0.66 |
| 54 | 8.46 | F 86% | 0.52 | 1.06 | 0.54 | 0.70 |
| 55 | 8.63 | F 88% | 0.75 | 0.82 | 0.68 | 0.75 |
| 56 | 8.75 | F 82% | 0.67 | 0.79 | 0.34 | 0.60 |
| 57 | 9.04 | F 80% | 0.74 | 0.84 | 1.07 | 0.88 |
| 58 | 9.15 | F 79% | 0.94 | 1.11 | 0.45 | 0.83 |
| 59 | 9.56 | F 83% | 0.74 | 0.73 | 0.80 | 0.76 |
| 60 | 9.67 | F 56% | 0.92 | 0.55 | 0.01 | 0.49 |
| 61 | 10.15 | F 82% | 1.17 | 0.76 | 0.61 | 0.85 |
| 62 | 11.24 | F 96% | 0.85 | 1.20 | 0.10 | 0.72 |
| 63 | 11.43 | F 94% | 0.54 | 0.84 | 1.41 | 0.93 |
| 64 | 11.67 | F 95% | 1.46 | 1.49 | 0.38 | 1.11 |
| 65 | 12.21 | F 87% | 0.21 | 0.01 | 0.51 | 0.24 |
| 66 | 12.68 | F 90% | 0.51 | −2.92 | 1.08 | −0.44 |
| 67 | 13.47 | F 89% | −0.38 | −1.71 | 0.09 | −0.66 |
| 68 | 13.74 | F 87% | 0.77 | 1.22 | 0.47 | 0.82 |
| 69 | 13.92 | F 81% | 0.56 | 0.97 | 0.24 | 0.59 |
| 70 | 15.26 | F 83% | 0.43 | 0.35 | 0.37 | 0.38 |
| 71 | 15.47 | F 87% | −0.96 | 0.31 | 0.11 | −0.18 |
| 72 | 15.56 | F 88% | 0.35 | 0.68 | 0.10 | 0.38 |
| 73 | 15.76 | F 90% | 0.31 | 0.59 | 0.34 | 0.41 |
| 74 | 15.96 | F 88% | −0.31 | −0.16 | 0.15 | −0.10 |
| 75 | 16.14 | F 86% | −0.46 | 0.17 | 0.09 | −0.07 |
| 76 | 16.45 | F 88% | 0.00 | −0.36 | −0.13 | −0.16 |
| 77 | 17.01 | F 87% | −0.13 | −0.08 | 0.04 | −0.06 |
| 78 | 17.47 | F 87% | −0.08 | 0.01 | −0.07 | −0.04 |
| 79 | 17.74 | F 88% | 0.04 | 0.10 | 0.03 | 0.06 |
| 80 | 18.26 | F 86% | −0.24 | 0.09 | −0.09 | −0.08 |
| 81 | 18.57 | F 86% | 0.08 | 0.22 | 0.01 | 0.10 |
| 82 | 19.05 | F 95% | 0.84 | 0.37 | 0.12 | 0.45 |
| 83 | 19.14 | F 86% | 0.08 | 0.09 | 0.04 | 0.07 |
| 84 | 19.47 | F 86% | 0.00 | 0.04 | 0.04 | 0.02 |

Over the whole mesh, with the branches numbered by frequency at each wave vector:

| Branch | Range (THz) | Mean γ | Its standard deviation | Heat capacity at 300 K (k) | Mostly |
| --- | --- | --- | --- | --- | --- |
| 1 | 0.31i to 1.15 | 1.21 | 1.10 | 0.963 | Sb 52% |
| 2 | 0.15i to 1.35 | 1.72 | 0.92 | 0.995 | Sb 53% |
| 3 | 0.29 to 1.44 | 1.89 | 0.78 | 0.997 | Sb 53% |
| 4 | 0.67 to 1.58 | 1.80 | 0.70 | 0.996 | Sb 51% |
| 5 | 0.94 to 1.71 | 2.02 | 0.60 | 0.995 | Sb 50% |
| 6 | 1.16 to 1.85 | 2.04 | 0.60 | 0.995 | Sb 49% |
| 7 | 1.36 to 1.93 | 2.02 | 0.57 | 0.994 | Sb 48% |
| 8 | 1.58 to 2.08 | 2.01 | 0.51 | 0.993 | F 48% |
| 9 | 1.71 to 2.18 | 1.87 | 0.55 | 0.992 | Sb 48% |
| 10 | 1.80 to 2.24 | 1.90 | 0.46 | 0.991 | F 51% |
| 11 | 1.97 to 2.34 | 1.62 | 0.38 | 0.990 | F 50% |
| 12 | 2.16 to 2.44 | 1.59 | 0.36 | 0.989 | F 51% |
| 13 | 2.28 to 2.56 | 1.54 | 0.38 | 0.988 | F 56% |
| 14 | 2.35 to 2.69 | 1.34 | 0.31 | 0.986 | F 56% |
| 15 | 2.54 to 2.78 | 1.31 | 0.26 | 0.985 | F 60% |
| 16 | 2.67 to 2.90 | 1.30 | 0.34 | 0.984 | F 61% |
| 17 | 2.78 to 3.04 | 1.33 | 0.29 | 0.982 | F 62% |
| 18 | 2.96 to 3.15 | 1.19 | 0.27 | 0.980 | F 62% |
| 19 | 3.04 to 3.27 | 1.23 | 0.29 | 0.979 | F 65% |
| 20 | 3.13 to 3.45 | 1.23 | 0.25 | 0.977 | F 65% |
| 21 | 3.29 to 3.54 | 1.21 | 0.23 | 0.976 | F 66% |
| 22 | 3.36 to 3.65 | 1.14 | 0.18 | 0.974 | F 65% |
| 23 | 3.54 to 3.78 | 1.28 | 0.24 | 0.972 | F 67% |
| 24 | 3.63 to 3.95 | 1.22 | 0.24 | 0.970 | F 65% |
| 25 | 3.82 to 4.08 | 1.17 | 0.20 | 0.968 | F 67% |
| 26 | 3.91 to 4.17 | 1.01 | 0.16 | 0.966 | F 64% |
| 27 | 4.04 to 4.40 | 1.05 | 0.15 | 0.963 | F 71% |
| 28 | 4.15 to 4.50 | 1.03 | 0.12 | 0.961 | F 77% |
| 29 | 4.22 to 4.67 | 1.02 | 0.16 | 0.958 | F 78% |
| 30 | 4.47 to 4.88 | 0.94 | 0.21 | 0.955 | F 76% |
| 31 | 4.61 to 5.01 | 0.91 | 0.14 | 0.952 | F 76% |
| 32 | 4.82 to 5.19 | 0.80 | 0.11 | 0.948 | F 81% |
| 33 | 5.11 to 5.35 | 0.76 | 0.10 | 0.944 | F 83% |
| 34 | 5.24 to 5.68 | 0.78 | 0.12 | 0.940 | F 81% |
| 35 | 5.48 to 5.91 | 0.72 | 0.18 | 0.934 | F 80% |
| 36 | 5.60 to 6.06 | 0.72 | 0.17 | 0.930 | F 82% |
| 37 | 5.89 to 6.30 | 0.70 | 0.14 | 0.926 | F 83% |
| 38 | 6.02 to 6.40 | 0.67 | 0.13 | 0.922 | F 83% |
| 39 | 6.16 to 6.56 | 0.58 | 0.10 | 0.919 | F 84% |
| 40 | 6.43 to 6.71 | 0.53 | 0.11 | 0.913 | F 88% |
| 41 | 6.60 to 6.79 | 0.55 | 0.10 | 0.910 | F 88% |
| 42 | 6.70 to 6.87 | 0.54 | 0.09 | 0.907 | F 88% |
| 43 | 6.83 to 7.04 | 0.53 | 0.08 | 0.904 | F 88% |
| 44 | 6.93 to 7.18 | 0.59 | 0.09 | 0.900 | F 85% |
| 45 | 7.04 to 7.30 | 0.62 | 0.06 | 0.897 | F 88% |
| 46 | 7.24 to 7.56 | 0.59 | 0.06 | 0.891 | F 85% |
| 47 | 7.44 to 7.67 | 0.53 | 0.06 | 0.886 | F 84% |
| 48 | 7.62 to 7.87 | 0.52 | 0.06 | 0.882 | F 82% |
| 49 | 7.75 to 7.99 | 0.63 | 0.08 | 0.878 | F 84% |
| 50 | 7.87 to 8.08 | 0.61 | 0.14 | 0.874 | F 83% |
| 51 | 8.01 to 8.27 | 0.54 | 0.06 | 0.871 | F 81% |
| 52 | 8.13 to 8.37 | 0.55 | 0.08 | 0.867 | F 83% |
| 53 | 8.22 to 8.46 | 0.62 | 0.09 | 0.864 | F 84% |
| 54 | 8.28 to 8.69 | 0.55 | 0.08 | 0.860 | F 83% |
| 55 | 8.46 to 8.74 | 0.56 | 0.08 | 0.855 | F 81% |
| 56 | 8.73 to 8.97 | 0.79 | 0.11 | 0.850 | F 86% |
| 57 | 8.86 to 9.18 | 0.79 | 0.08 | 0.843 | F 83% |
| 58 | 9.16 to 9.45 | 0.78 | 0.10 | 0.835 | F 81% |
| 59 | 9.42 to 9.83 | 0.92 | 0.10 | 0.823 | F 83% |
| 60 | 9.58 to 10.13 | 0.58 | 0.13 | 0.817 | F 63% |
| 61 | 10.02 to 10.88 | 0.67 | 0.12 | 0.796 | F 69% |
| 62 | 10.69 to 11.27 | 0.85 | 0.13 | 0.779 | F 87% |
| 63 | 11.20 to 11.88 | 0.73 | 0.10 | 0.758 | F 95% |
| 64 | 11.70 to 12.23 | 0.53 | 0.18 | 0.740 | F 88% |
| 65 | 12.23 to 12.83 | 0.64 | 0.22 | 0.726 | F 88% |
| 66 | 12.67 to 13.74 | 0.29 | 0.51 | 0.697 | F 87% |
| 67 | 13.07 to 14.61 | 0.23 | 0.39 | 0.677 | F 86% |
| 68 | 13.56 to 14.74 | −0.05 | 0.31 | 0.664 | F 87% |
| 69 | 13.98 to 15.12 | 0.26 | 0.24 | 0.645 | F 86% |
| 70 | 15.01 to 15.45 | 0.21 | 0.24 | 0.625 | F 85% |
| 71 | 15.21 to 15.57 | 0.26 | 0.25 | 0.618 | F 86% |
| 72 | 15.34 to 15.95 | 0.19 | 0.17 | 0.606 | F 87% |
| 73 | 15.62 to 16.19 | 0.10 | 0.16 | 0.596 | F 87% |
| 74 | 15.99 to 16.52 | −0.02 | 0.11 | 0.586 | F 86% |
| 75 | 16.16 to 16.68 | 0.03 | 0.17 | 0.577 | F 86% |
| 76 | 16.45 to 16.91 | −0.04 | 0.10 | 0.568 | F 87% |
| 77 | 16.85 to 17.49 | −0.07 | 0.07 | 0.554 | F 86% |
| 78 | 17.44 to 17.74 | 0.25 | 0.11 | 0.537 | F 91% |
| 79 | 17.73 to 18.38 | −0.01 | 0.06 | 0.517 | F 87% |
| 80 | 18.25 to 18.59 | 0.01 | 0.07 | 0.507 | F 87% |
| 81 | 18.55 to 19.01 | 0.02 | 0.06 | 0.498 | F 87% |
| 82 | 18.81 to 19.18 | 0.06 | 0.11 | 0.487 | F 87% |
| 83 | 19.11 to 19.47 | 0.30 | 0.08 | 0.479 | F 90% |
| 84 | 19.46 to 19.89 | 0.10 | 0.06 | 0.466 | F 86% |

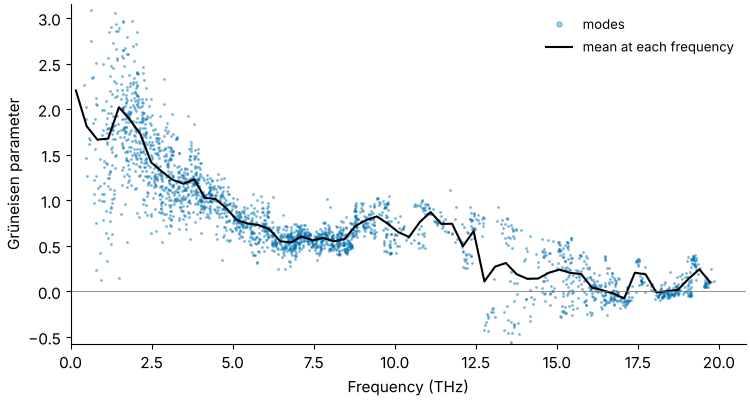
The volume Grüneisen parameters of 2,500 modes of S7 picked at random from the mesh, of which 17 lie outside the plot. A positive one softens as the crystal swells. Modes with a negative one hold 5.9% of the heat capacity at 300 K.

#### Expansion to first order

Warming at a fixed cell builds up a thermal pressure, positive in compression, whose slope with temperature is Σ c·γᵢ/V over the modes, where c is a mode's heat capacity. Letting the cell yield turns that into α = S·Σ c·γ/V. At 300 K, Cv = 2.5307 k per atom and V = 15.121 Å³ per atom, so Cv/V = 2.3107 MPa/K.

| Direction | γ, weighted by heat capacity | Thermal pressure's slope (MPa/K) | α (10⁻⁶/K) |
| --- | --- | --- | --- |
| xx | 0.921 | 2.128 | 26.54 |
| yy | 0.971 | 2.245 | 21.65 |
| zz | 0.811 | 1.874 | 34.47 |
| yz | −0.098 | −0.227 | −9.67 |
| xz | −0.142 | −0.329 | −18.62 |
| xy | 0.001 | 0.002 | −5.89 |

The first three add up to a volume coefficient of 82.7×10⁻⁶/K, and the shears are engineering strains. The tensor's principal values are 15.8, 26.0, 40.9×10⁻⁶/K. Zero-point motion alone swells the static cell by 0.99% in volume. The heat capacity at constant pressure adds T·V·α·C·α, which is 0.0585 k per atom at 300 K.

| T (K) | γ = αBV/Cv | α along a (10⁻⁶/K) | along b | along c | α volume | Volume over the static one (%) | Cp (J/(K mol of atoms)) |
| --- | --- | --- | --- | --- | --- | --- | --- |
| 30 | 1.542 | 9.38 | 2.27 | 10.05 | 22.15 | 1.011 | 2.915 |
| 40 | 1.431 | 12.19 | 4.37 | 13.34 | 30.95 | 1.037 | 4.393 |
| 50 | 1.337 | 14.29 | 6.39 | 15.82 | 38.20 | 1.072 | 5.807 |
| 75 | 1.167 | 17.87 | 10.56 | 19.98 | 51.53 | 1.185 | 8.991 |
| 100 | 1.062 | 20.24 | 13.52 | 22.62 | 60.55 | 1.326 | 11.638 |
| 125 | 0.991 | 21.96 | 15.61 | 24.45 | 66.88 | 1.486 | 13.810 |
| 150 | 0.938 | 23.23 | 17.09 | 25.78 | 71.42 | 1.659 | 15.603 |
| 200 | 0.867 | 24.92 | 18.94 | 27.49 | 77.23 | 2.032 | 18.323 |
| 250 | 0.824 | 25.93 | 20.00 | 28.48 | 80.59 | 2.427 | 20.205 |
| 300 | 0.796 | 26.57 | 20.64 | 29.09 | 82.66 | 2.836 | 21.527 |
| 350 | 0.778 | 26.99 | 21.06 | 29.49 | 84.02 | 3.253 | 22.483 |
| 400 | 0.765 | 27.28 | 21.35 | 29.76 | 84.96 | 3.675 | 23.196 |
| 450 | 0.756 | 27.48 | 21.56 | 29.94 | 85.62 | 4.102 | 23.745 |
| 500 | 0.749 | 27.64 | 21.71 | 30.08 | 86.11 | 4.531 | 24.182 |
| 600 | 0.740 | 27.84 | 21.91 | 30.27 | 86.76 | 5.396 | 24.839 |

Under 30 K the mesh is too coarse for the few modes that count. By 700 K the strain from warming has passed 1.7% in the mean or 3% in one direction, and a theory of first order gives no value.

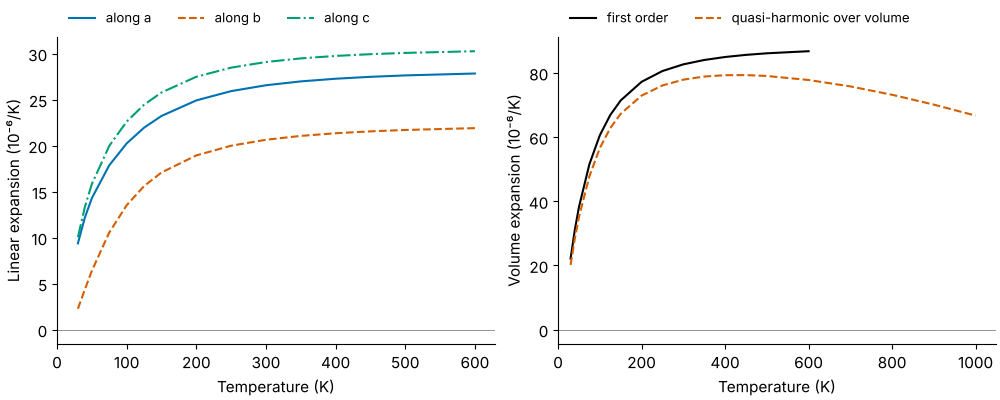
The coefficients of thermal expansion of S7, along the conventional cell's axes to first order (left) and of its volume (right). The first-order curves end before the strain from warming passes 1.7% in the mean or 3% in one direction. The quasi-harmonic curve ends where its least free energy leaves the volumes in the fit, or at 1,000 K.

#### The quasi-harmonic approximation over volume

At each of these volumes the cell's shape and the atoms were relaxed in the static potential, and the phonons were calculated again. Energies are in meV per atom, the static one being measured from the static minimum.

| Change (%) | Volume (Å³/atom) | Static energy | Static pressure (GPa) | Lowest mode (THz) | Mean (THz) | Phonons' free energy at 0 K | 300 K | 600 K | 900 K | In the fit |
| --- | --- | --- | --- | --- | --- | --- | --- | --- | --- | --- |
| −3.5 | 14.591 | 1.44 | 0.923 | 0.34i | 8.146 | 50.53 | 7.46 | −103.79 | −253.23 | yes |
| −2.0 | 14.818 | 0.45 | 0.491 | 0.30i | 8.089 | 50.18 | 6.53 | −105.55 | −255.84 | yes |
| −1.0 | 14.969 | 0.11 | 0.234 | 0.32i | 8.054 | 49.97 | 5.96 | −106.64 | −257.45 | yes |
| 0.0 | 15.121 | 0.00 | 0.000 | 0.31i | 8.020 | 49.76 | 5.36 | −107.76 | −259.12 | yes |
| 1.0 | 15.272 | 0.10 | −0.210 | 0.32i | 7.987 | 49.55 | 4.75 | −108.93 | −260.85 | yes |
| 2.0 | 15.423 | 0.39 | −0.397 | 0.31i | 7.958 | 49.37 | 4.24 | −109.89 | −262.28 | yes |
| 3.5 | 15.650 | 1.13 | −0.641 | 0.31i | 7.919 | 49.13 | 3.54 | −111.23 | −264.26 | yes |
| 5.0 | 15.877 | 2.18 | −0.841 | 0.35i | 7.883 | 48.90 | 2.89 | −112.47 | −266.10 | yes |
| 7.0 | 16.179 | 3.98 | −1.048 | 0.35i | 7.839 | 48.63 | 2.08 | −114.01 | −268.39 | yes |
| 9.5 | 16.557 | 6.68 | −1.239 | 0.36i | 7.791 | 48.33 | 1.17 | −115.75 | −270.98 | yes |

Modes that are imaginary or under 0.1 THz are left out of the sums, and take their entropy with them. So the fit uses the longest run of volumes round the static one in which a real lowest mode keeps a third of its frequency, the share that is left out changes by under 0.05%, the cell relaxed, and the results lie on smooth curves.

The static energy is fitted by a third-order Birch–Murnaghan curve, which gives the calculated pressures within 0.02 GPa, and the phonons' free energy by a parabola, which misses it at 300 K by at most 0.049 meV per atom. Their sum F is least at the equilibrium volume. There B = V·∂²F/∂V², α = (∂s/∂V)/B with s the entropy, and Cp = Cv + T·V·B·α².

| T (K) | Volume (Å³/atom) | B (GPa) | α volume (10⁻⁶/K) | The same to first order | Cp (J/(K mol of atoms)) |
| --- | --- | --- | --- | --- | --- |
| 0 | 15.2646 | 21.2 | 0.0 | 0.0 | 0.000 |
| 50 | 15.2769 | 21.1 | 35.0 | 38.2 | 5.865 |
| 75 | 15.2926 | 21.0 | 47.8 | 51.5 | 9.047 |
| 100 | 15.3128 | 20.8 | 56.6 | 60.6 | 11.685 |
| 125 | 15.3358 | 20.6 | 62.8 | 66.9 | 13.844 |
| 150 | 15.3609 | 20.5 | 67.3 | 71.4 | 15.620 |
| 200 | 15.4150 | 20.1 | 72.9 | 77.2 | 18.302 |
| 250 | 15.4725 | 19.8 | 76.1 | 80.6 | 20.142 |
| 300 | 15.5324 | 19.4 | 77.9 | 82.7 | 21.421 |
| 350 | 15.5934 | 19.1 | 78.9 | 84.0 | 22.330 |
| 400 | 15.6553 | 18.8 | 79.3 | 85.0 | 22.995 |
| 450 | 15.7172 | 18.5 | 79.3 | 85.6 | 23.492 |
| 500 | 15.7796 | 18.2 | 79.0 | 86.1 | 23.874 |
| 600 | 15.9039 | 17.8 | 77.8 | 86.8 | 24.411 |
| 700 | 16.0268 | 17.5 | 75.8 | none | 24.760 |
| 800 | 16.1467 | 17.2 | 73.2 | none | 24.993 |
| 900 | 16.2627 | 17.1 | 70.1 | none | 25.151 |
| 1000 | 16.3747 | 17.1 | 66.7 | none | 25.256 |

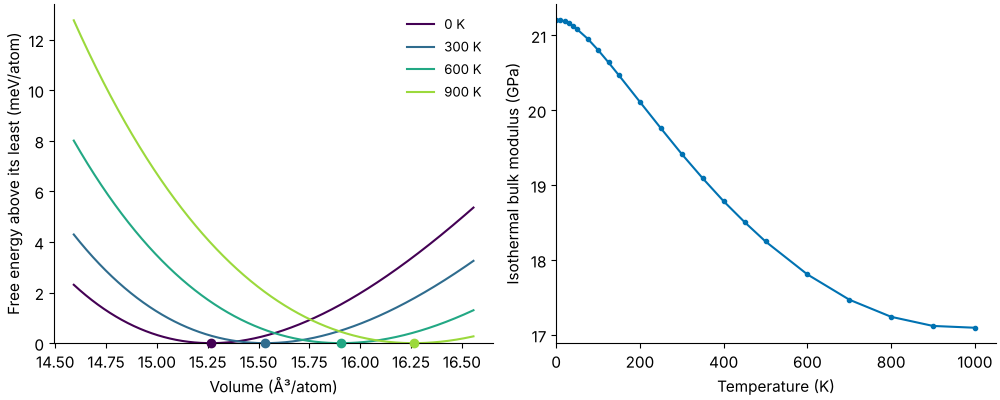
The fitted quasi-harmonic free energy of S7 against volume, each curve measured from its own lowest value, with a dot on each minimum that lies inside the range (left). The bulk modulus is the curvature at the minimum (right).

#### Error bars

The first-order calculation was repeated with a supercell of 1092 atoms, a mesh of 10×6×4 and strains of ±1.0%. Its lowest mode is 0.83i THz. At 300 K the two runs give the following.

| Run | α along a (10⁻⁶/K) | along b | along c | α volume | γ = αBV/Cv | Static B (GPa) | Cp (J/(K mol of atoms)) | Entropy (J/(K mol of atoms)) |
| --- | --- | --- | --- | --- | --- | --- | --- | --- |
| Main | 26.57 | 20.64 | 29.09 | 82.66 | 0.80 | 22.25 | 21.53 | 27.79 |
| Repeated | 26.77 | 19.27 | 33.15 | 83.09 | 0.80 | 22.22 | 21.49 | 27.77 |

The fit over volume was repeated without an outer volume.

| Fit | B (GPa) | α volume (10⁻⁶/K) |
| --- | --- | --- |
| All volumes | 19.42 | 77.90 |
| Without the smallest | 19.52 | 77.75 |
| Without the largest | 19.72 | 76.28 |

| Value | Source | Arithmetic | Change |
| --- | --- | --- | --- |
| Volume expansion, first order (10⁻⁶/K) | supercell, mesh and strain | 83.09 − 82.66 | 0.43 |
| Volume expansion, first order (10⁻⁶/K) | the two theories | 77.90 − 82.66 | −4.76 |
| Volume expansion, quasi-harmonic over volume (10⁻⁶/K) | the two theories | 82.66 − 77.90 | 4.76 |
| Volume expansion, quasi-harmonic over volume (10⁻⁶/K) | the fit's range | 76.28 − 77.90 | −1.62 |
| Grüneisen parameter, αBV/Cv | supercell, mesh and strain | 0.80 − 0.80 | 0.00 |
| Grüneisen parameter, αBV/Cv | the two theories | −4.76 × 0.0096, which is BV/Cv in 10⁶ K | −0.05 |
| Cp (J/(K mol of atoms)) | supercell, mesh and strain | 21.49 − 21.53 | −0.04 |
| Cp (J/(K mol of atoms)) | the expansion's bar | 2 × 4.78/82.66 × 0.49, which is Cp − Cv | 0.06 |
| Vibrational entropy (J/(K mol of atoms)) | supercell, mesh and strain | 27.77 − 27.79 | −0.02 |
| Static bulk modulus (GPa) | supercell, mesh and strain | 22.22 − 22.25 | −0.03 |
| Bulk modulus, quasi-harmonic over volume (GPa) | the fit's range | 19.72 − 19.42 | 0.30 |

A value's bar is the root of the sum of the squares of its changes, and at least one in the last place that is printed.

### The polymorph's values

| At 300 K | Value | Error bar | The bar covers |
| --- | --- | --- | --- |
| Volume expansion, first order (10⁻⁶/K) | 82.7 | ±4.8 | supercell, mesh and strain; the two theories |
| Volume expansion, quasi-harmonic over volume (10⁻⁶/K) | 77.9 | ±5.0 | the two theories; the fit's range |
| Grüneisen parameter, αBV/Cv | 0.80 | ±0.05 | supercell, mesh and strain; the two theories |
| Cp (J/(K mol of atoms)) | 21.53 | ±0.07 | supercell, mesh and strain; the expansion's bar |
| Vibrational entropy (J/(K mol of atoms)) | 27.79 | ±0.02 | supercell, mesh and strain |
| Static bulk modulus (GPa) | 22.3 | ±0.1 | supercell, mesh and strain |
| Bulk modulus, quasi-harmonic over volume (GPa) | 19.4 | ±0.3 | the fit's range |
| Cp (J/(g K)) | 0.525 | ±0.002 | supercell, mesh and strain; the expansion's bar |
| Debye temperature of the hot limit, from the mean square frequency (K) | 600 | not calculated | nothing |

The linear expansion of S7 at 300 K, to first order and in 10⁻⁶/K, is:

| Run | Along a | Along b | Along c | Least principal value | Middle | Greatest |
| --- | --- | --- | --- | --- | --- | --- |
| Main | 26.6 | 20.6 | 29.1 | 15.8 | 26.0 | 40.9 |
| Repeated with other settings | 26.8 | 19.3 | 33.1 | 18.5 | 24.7 | 39.9 |

As a test, six supercells were drawn from the harmonic phonons' own distribution of displacements, with zero-point motion. This is the rms force that the harmonic constants miss in them, as a share of the whole, at the first of 100, 300 and 600 K where it passes 40%. The test's supercell is smaller than the phonons', and has harmonic constants of its own. A large share need not shift an element's mean frequency much.

| T (K) | All atoms of S7 | F | Ga | Sb |
| --- | --- | --- | --- | --- |
| 600 | 45% | 46% | 36% | 46% |

No bar covers anharmonicity beyond the quasi-harmonic level or the functional's error. With the force constants interpolated between the supercell's own wave vectors, S7 has imaginary modes down to 0.44i THz, which are left out of any sum that meets them. At q = (−1/9, −1/6, −1/18) in the conventional cell's reciprocal axes, interpolation gives 0.42i THz, and a supercell that holds that wave vector gives 0.38 THz. So that mode is an artefact of the interpolation. False softness tends to overstate the atoms' thermal motion, and makes other values that hang on the lowest modes less sure. In S7 45% of the rms force at 600 K isn't harmonic, so its values at that temperature and above are rough. No separate long-range electric term is added to the phonons, so the splitting of longitudinal from transverse optical modes is missing at Γ and rough near it. Values above room temperature assume that the phase survives.

## Thermal conductivity of the lattice of polymorph S7

The phonons here are calculated in the learned interatomic potential that was used for the structure search.

Phonons carry heat in two ways. Each mode travels as a particle until it is scattered, which gives κ = Σ c·v·v·τ/V from its heat capacity c, group velocity v and lifetime τ. Where branches lie closer together than their widths, heat also passes between them like a wave. That second part, the coherence, comes from the terms of the Green–Kubo formula that join two different branches at one wave vector, each weighted by a Lorentzian of their difference in frequency with the sum of their widths. It is negligible in simple crystals, but its share grows with temperature, and it can dominate in large or soft cells. Both need the modes' widths, and so the cubic part of the energy.

### Polymorph S7

The structure (28 atoms in the primitive cell) is at rest in the potential, and its harmonic constants come from a supercell of 2324 atoms.

#### How anharmonic it is

Six supercells were drawn at each temperature from the harmonic phonons' own distribution of displacements, with zero-point motion and without modes under 0.3 THz. The measure is the rms of the force that the harmonic constants miss, over the rms of the whole force. The test's supercell is smaller than the phonons', and has harmonic constants of its own. Perturbation theory is taken here to be rough where that passes 0.4.

| T (K) | All atoms | F | Ga | Sb |
| --- | --- | --- | --- | --- |
| 100 | 0.209 | 0.200 | 0.235 | 0.213 |
| 300 | 0.335 | 0.336 | 0.300 | 0.347 |
| 600 | 0.451 | 0.462 | 0.359 | 0.463 |

#### Third-order force constants

Each atom of the primitive cell was moved by ±0.03 Å along each axis, together with each atom within 5.49 Å of it, in a supercell of 140 atoms. That took 47,592 supercells. From the force F on a third atom, Φ = −[F(+,+) − F(+,−) − F(−,+) + F(−,−)]/(4h²), where h is the step. The constants were kept for the 31,096 ordered sets of three atoms, the first in the primitive cell, that all lie within that range of one another. They should not depend on the order of the three, and averaging over the orders changed them by 0.66%. They should also sum to zero over any one atom, since moving the whole crystal costs nothing. The cut-off breaks that rule slightly, and restoring it changed them by 0.92%.

#### Widths

A mode decays into two others, or merges with one, at a rate given by the golden rule, and its width is that rate over 2π. The sum runs over a mesh of 216 wave vectors, of which 110 are distinct, with tetrahedra for the conservation of energy. Natural isotopes add a width that doesn't depend on temperature. Widths here are full widths in THz, and a lifetime is τ = 1/(2π × width). These are the optical modes at Γ. The rule fails for a mode that is wider than its frequency, and overstates the isotopes' width in a flat branch. No separate long-range electric term is added to the phonons, so the splitting of longitudinal from transverse optical modes is missing at Γ and rough near it.

| Mode | THz | Width at 100 K | 300 K | 600 K | From isotopes | Lifetime at 300 K (ps) |
| --- | --- | --- | --- | --- | --- | --- |
| 4 | 0.67 | 0.0252 | 0.0824 | 0.1665 | 0.0000 | 1.93 |
| 5 | 1.05 | 0.0213 | 0.0716 | 0.1452 | 0.0000 | 2.22 |
| 6 | 1.27 | 0.0233 | 0.0781 | 0.1585 | 0.0000 | 2.04 |
| 7 | 1.41 | 0.0381 | 0.1243 | 0.2514 | 0.0001 | 1.28 |
| 8 | 1.70 | 0.0395 | 0.1311 | 0.2655 | 0.0001 | 1.21 |
| 9 | 1.75 | 0.0411 | 0.1379 | 0.2797 | 0.0001 | 1.15 |
| 10 | 1.87 | 0.0413 | 0.1387 | 0.2816 | 0.0001 | 1.15 |
| 11 | 1.99 | 0.0449 | 0.1517 | 0.3081 | 0.0001 | 1.05 |
| 12 | 2.24 | 0.0463 | 0.1577 | 0.3207 | 0.0002 | 1.01 |
| 13 | 2.28 | 0.0664 | 0.2137 | 0.4312 | 0.0000 | 0.745 |
| 14 | 2.53 | 0.0688 | 0.2349 | 0.4784 | 0.0001 | 0.677 |
| 15 | 2.66 | 0.1028 | 0.3339 | 0.6755 | 0.0001 | 0.477 |
| 16 | 2.69 | 0.0922 | 0.2995 | 0.6060 | 0.0000 | 0.531 |
| 17 | 2.87 | 0.0617 | 0.2105 | 0.4288 | 0.0001 | 0.756 |
| 18 | 2.98 | 0.0810 | 0.2714 | 0.5519 | 0.0000 | 0.586 |
| 19 | 3.04 | 0.0779 | 0.2669 | 0.5454 | 0.0001 | 0.596 |
| 20 | 3.26 | 0.0800 | 0.2677 | 0.5450 | 0.0001 | 0.594 |
| 21 | 3.47 | 0.1001 | 0.3229 | 0.6540 | 0.0001 | 0.493 |
| 22 | 3.57 | 0.0997 | 0.3163 | 0.6383 | 0.0001 | 0.503 |
| 23 | 3.70 | 0.0988 | 0.3123 | 0.6299 | 0.0000 | 0.509 |
| 24 | 3.80 | 0.0963 | 0.3114 | 0.6313 | 0.0001 | 0.511 |
| 25 | 3.96 | 0.1078 | 0.3456 | 0.6991 | 0.0001 | 0.460 |
| 26 | 4.12 | 0.0847 | 0.2895 | 0.5909 | 0.0002 | 0.549 |
| 27 | 4.34 | 0.0747 | 0.2565 | 0.5270 | 0.0001 | 0.620 |
| 28 | 4.41 | 0.0916 | 0.3010 | 0.6121 | 0.0001 | 0.529 |
| 29 | 4.54 | 0.0751 | 0.2665 | 0.5491 | 0.0002 | 0.597 |
| 30 | 4.66 | 0.1102 | 0.3624 | 0.7369 | 0.0000 | 0.439 |
| 31 | 4.84 | 0.0839 | 0.2858 | 0.5847 | 0.0002 | 0.556 |
| 32 | 5.12 | 0.1148 | 0.3756 | 0.7663 | 0.0002 | 0.423 |
| 33 | 5.15 | 0.1316 | 0.4125 | 0.8331 | 0.0000 | 0.386 |
| 34 | 5.39 | 0.1225 | 0.4080 | 0.8339 | 0.0002 | 0.390 |
| 35 | 5.73 | 0.0850 | 0.3151 | 0.6541 | 0.0002 | 0.505 |
| 36 | 5.75 | 0.1064 | 0.3858 | 0.7990 | 0.0002 | 0.412 |
| 37 | 6.02 | 0.1040 | 0.3488 | 0.7156 | 0.0002 | 0.456 |
| 38 | 6.32 | 0.1025 | 0.3109 | 0.6264 | 0.0001 | 0.512 |
| 39 | 6.39 | 0.0733 | 0.2266 | 0.4585 | 0.0000 | 0.702 |
| 40 | 6.44 | 0.0998 | 0.3219 | 0.6554 | 0.0001 | 0.494 |
| 41 | 6.65 | 0.0937 | 0.3038 | 0.6199 | 0.0000 | 0.524 |
| 42 | 6.72 | 0.1017 | 0.3055 | 0.6157 | 0.0001 | 0.521 |
| 43 | 6.91 | 0.0990 | 0.2968 | 0.5991 | 0.0002 | 0.536 |
| 44 | 7.01 | 0.0987 | 0.3227 | 0.6610 | 0.0003 | 0.493 |
| 45 | 7.16 | 0.0882 | 0.2826 | 0.5773 | 0.0002 | 0.563 |
| 46 | 7.24 | 0.1219 | 0.3579 | 0.7207 | 0.0001 | 0.445 |
| 47 | 7.56 | 0.1254 | 0.3743 | 0.7557 | 0.0002 | 0.425 |
| 48 | 7.63 | 0.1222 | 0.3479 | 0.6969 | 0.0002 | 0.457 |
| 49 | 7.79 | 0.1055 | 0.2998 | 0.6010 | 0.0002 | 0.531 |
| 50 | 8.06 | 0.1035 | 0.2838 | 0.5660 | 0.0006 | 0.560 |
| 51 | 8.18 | 0.0996 | 0.2865 | 0.5772 | 0.0002 | 0.555 |
| 52 | 8.31 | 0.1054 | 0.3253 | 0.6637 | 0.0013 | 0.487 |
| 53 | 8.43 | 0.1008 | 0.2890 | 0.5818 | 0.0001 | 0.550 |
| 54 | 8.46 | 0.1257 | 0.3533 | 0.7080 | 0.0001 | 0.450 |
| 55 | 8.63 | 0.1307 | 0.3758 | 0.7583 | 0.0002 | 0.423 |
| 56 | 8.75 | 0.1221 | 0.3437 | 0.6903 | 0.0000 | 0.463 |
| 57 | 9.04 | 0.1857 | 0.5476 | 1.1069 | 0.0005 | 0.290 |
| 58 | 9.15 | 0.1856 | 0.5291 | 1.0696 | 0.0000 | 0.301 |
| 59 | 9.56 | 0.1716 | 0.5005 | 1.0166 | 0.0003 | 0.318 |
| 60 | 9.67 | 0.1373 | 0.3902 | 0.7857 | 0.0045 | 0.403 |
| 61 | 10.15 | 0.1717 | 0.4639 | 0.9293 | 0.0004 | 0.343 |
| 62 | 11.24 | 0.1560 | 0.4598 | 0.9355 | 0.0000 | 0.346 |
| 63 | 11.43 | 0.3877 | 0.9340 | 1.8326 | 0.0000 | 0.170 |
| 64 | 11.67 | 0.1930 | 0.5590 | 1.1407 | 0.0000 | 0.285 |
| 65 | 12.21 | 0.1672 | 0.4300 | 0.8534 | 0.0000 | 0.370 |
| 66 | 12.68 | 0.2143 | 0.6153 | 1.2350 | 0.0000 | 0.259 |
| 67 | 13.47 | 0.1088 | 0.3035 | 0.6076 | 0.0000 | 0.524 |
| 68 | 13.74 | 0.2415 | 0.5848 | 1.1472 | 0.0003 | 0.272 |
| 69 | 13.92 | 0.2217 | 0.5333 | 1.0432 | 0.0006 | 0.298 |
| 70 | 15.26 | 0.2697 | 0.5679 | 1.0835 | 0.0013 | 0.280 |
| 71 | 15.47 | 0.1095 | 0.2784 | 0.5493 | 0.0002 | 0.571 |
| 72 | 15.56 | 0.2168 | 0.4849 | 0.9371 | 0.0001 | 0.328 |
| 73 | 15.76 | 0.2319 | 0.4997 | 0.9593 | 0.0003 | 0.318 |
| 74 | 15.96 | 0.1349 | 0.3366 | 0.6623 | 0.0001 | 0.473 |
| 75 | 16.14 | 0.1334 | 0.3231 | 0.6324 | 0.0006 | 0.492 |
| 76 | 16.45 | 0.0985 | 0.2372 | 0.4626 | 0.0002 | 0.670 |
| 77 | 17.01 | 0.1322 | 0.2820 | 0.5373 | 0.0002 | 0.564 |
| 78 | 17.47 | 0.1145 | 0.2508 | 0.4798 | 0.0001 | 0.634 |
| 79 | 17.74 | 0.1721 | 0.3424 | 0.6418 | 0.0000 | 0.465 |
| 80 | 18.26 | 0.1309 | 0.2622 | 0.4916 | 0.0002 | 0.607 |
| 81 | 18.57 | 0.1520 | 0.3005 | 0.5607 | 0.0000 | 0.530 |
| 82 | 19.05 | 0.3268 | 0.5786 | 1.0546 | 0.0002 | 0.275 |
| 83 | 19.14 | 0.1629 | 0.2966 | 0.5439 | 0.0002 | 0.536 |
| 84 | 19.47 | 0.0454 | 0.0867 | 0.1603 | 0.0000 | 1.84 |

Over the whole mesh at 300 K, with the branches numbered by frequency and the means weighted by heat capacity:

| Branch | Mean THz | Heat capacity (kJ/(m³ K)) | Mean speed (km/s) | Mean width (THz) | Particle conductivity (mW/(m K)) |
| --- | --- | --- | --- | --- | --- |
| 1 | 0.80 | 31.8 | 1.181 | 0.0850 | 77.2 |
| 2 | 0.98 | 32.4 | 1.063 | 0.0975 | 47.3 |
| 3 | 1.15 | 32.4 | 0.857 | 0.1166 | 27.6 |
| 4 | 1.31 | 32.5 | 0.785 | 0.1142 | 17.7 |
| 5 | 1.44 | 32.5 | 0.737 | 0.1250 | 11.9 |
| 6 | 1.58 | 32.4 | 0.652 | 0.1355 | 8.3 |
| 7 | 1.70 | 32.4 | 0.622 | 0.1418 | 6.3 |
| 8 | 1.82 | 32.4 | 0.668 | 0.1520 | 7.0 |
| 9 | 1.93 | 32.4 | 0.617 | 0.1551 | 5.7 |
| 10 | 2.04 | 32.3 | 0.529 | 0.1663 | 3.8 |
| 11 | 2.16 | 32.3 | 0.530 | 0.1835 | 3.4 |
| 12 | 2.29 | 32.2 | 0.573 | 0.1904 | 4.7 |
| 13 | 2.40 | 32.2 | 0.535 | 0.2093 | 3.1 |
| 14 | 2.54 | 32.2 | 0.588 | 0.2152 | 3.6 |
| 15 | 2.66 | 32.1 | 0.544 | 0.2330 | 2.9 |
| 16 | 2.79 | 32.1 | 0.520 | 0.2351 | 2.6 |
| 17 | 2.91 | 32.0 | 0.540 | 0.2432 | 2.8 |
| 18 | 3.05 | 32.0 | 0.427 | 0.2504 | 1.6 |
| 19 | 3.17 | 31.9 | 0.486 | 0.2644 | 1.8 |
| 20 | 3.29 | 31.9 | 0.569 | 0.2670 | 2.5 |
| 21 | 3.41 | 31.8 | 0.438 | 0.2731 | 1.5 |
| 22 | 3.54 | 31.8 | 0.436 | 0.2767 | 1.5 |
| 23 | 3.67 | 31.7 | 0.449 | 0.2973 | 1.5 |
| 24 | 3.82 | 31.6 | 0.465 | 0.2972 | 1.9 |
| 25 | 3.94 | 31.6 | 0.454 | 0.3018 | 1.7 |
| 26 | 4.05 | 31.5 | 0.418 | 0.2925 | 1.3 |
| 27 | 4.20 | 31.4 | 0.516 | 0.3173 | 1.9 |
| 28 | 4.34 | 31.3 | 0.588 | 0.3296 | 2.4 |
| 29 | 4.47 | 31.3 | 0.594 | 0.3284 | 2.2 |
| 30 | 4.66 | 31.1 | 0.582 | 0.3388 | 2.0 |
| 31 | 4.83 | 31.0 | 0.506 | 0.3480 | 1.5 |
| 32 | 5.04 | 30.9 | 0.550 | 0.3453 | 1.8 |
| 33 | 5.22 | 30.8 | 0.426 | 0.3325 | 1.2 |
| 34 | 5.42 | 30.6 | 0.581 | 0.3330 | 2.2 |
| 35 | 5.66 | 30.5 | 0.539 | 0.3252 | 1.8 |
| 36 | 5.85 | 30.3 | 0.539 | 0.3207 | 1.8 |
| 37 | 6.04 | 30.2 | 0.487 | 0.3368 | 1.5 |
| 38 | 6.18 | 30.1 | 0.465 | 0.3354 | 1.3 |
| 39 | 6.34 | 30.0 | 0.511 | 0.3124 | 1.5 |
| 40 | 6.57 | 29.8 | 0.395 | 0.2986 | 1.0 |
| 41 | 6.70 | 29.7 | 0.318 | 0.2936 | 0.7 |
| 42 | 6.79 | 29.6 | 0.300 | 0.2888 | 0.6 |
| 43 | 6.91 | 29.5 | 0.286 | 0.3007 | 0.6 |
| 44 | 7.06 | 29.4 | 0.344 | 0.3059 | 0.8 |
| 45 | 7.18 | 29.3 | 0.342 | 0.3340 | 0.7 |
| 46 | 7.38 | 29.1 | 0.449 | 0.3339 | 1.4 |
| 47 | 7.58 | 28.9 | 0.342 | 0.3338 | 0.7 |
| 48 | 7.72 | 28.8 | 0.327 | 0.3257 | 0.7 |
| 49 | 7.87 | 28.6 | 0.326 | 0.3355 | 0.7 |
| 50 | 7.99 | 28.5 | 0.287 | 0.3332 | 0.4 |
| 51 | 8.10 | 28.4 | 0.304 | 0.3056 | 0.6 |
| 52 | 8.23 | 28.3 | 0.317 | 0.2916 | 0.6 |
| 53 | 8.34 | 28.2 | 0.322 | 0.3196 | 0.6 |
| 54 | 8.49 | 28.0 | 0.429 | 0.3251 | 1.0 |
| 55 | 8.63 | 27.9 | 0.361 | 0.3251 | 0.7 |
| 56 | 8.80 | 27.7 | 0.314 | 0.4308 | 0.5 |
| 57 | 9.01 | 27.5 | 0.495 | 0.4252 | 1.0 |
| 58 | 9.29 | 27.2 | 0.454 | 0.4142 | 0.9 |
| 59 | 9.64 | 26.8 | 0.476 | 0.4418 | 0.9 |
| 60 | 9.83 | 26.6 | 0.546 | 0.4476 | 1.1 |
| 61 | 10.46 | 26.0 | 0.776 | 0.4761 | 2.3 |
| 62 | 10.95 | 25.4 | 0.911 | 0.7098 | 1.9 |
| 63 | 11.54 | 24.7 | 1.256 | 0.6710 | 3.7 |
| 64 | 12.07 | 24.1 | 0.648 | 0.5423 | 1.4 |
| 65 | 12.44 | 23.7 | 0.665 | 0.5604 | 1.4 |
| 66 | 13.25 | 22.7 | 1.792 | 0.6027 | 9.6 |
| 67 | 13.77 | 22.1 | 2.037 | 0.5488 | 12.2 |
| 68 | 14.13 | 21.7 | 1.817 | 0.4276 | 12.1 |
| 69 | 14.65 | 21.0 | 1.669 | 0.5297 | 7.8 |
| 70 | 15.19 | 20.4 | 0.626 | 0.4852 | 1.2 |
| 71 | 15.39 | 20.1 | 0.481 | 0.4607 | 0.7 |
| 72 | 15.70 | 19.8 | 0.788 | 0.4262 | 2.2 |
| 73 | 15.98 | 19.4 | 0.793 | 0.4073 | 2.4 |
| 74 | 16.24 | 19.1 | 0.693 | 0.3206 | 2.2 |
| 75 | 16.49 | 18.8 | 0.647 | 0.3610 | 2.0 |
| 76 | 16.75 | 18.5 | 0.546 | 0.2826 | 1.4 |
| 77 | 17.14 | 18.1 | 0.780 | 0.2550 | 2.9 |
| 78 | 17.59 | 17.5 | 0.382 | 0.4666 | 0.5 |
| 79 | 18.16 | 16.9 | 0.781 | 0.2531 | 3.1 |
| 80 | 18.43 | 16.5 | 0.548 | 0.2443 | 1.5 |
| 81 | 18.69 | 16.2 | 0.548 | 0.2350 | 1.6 |
| 82 | 19.03 | 15.9 | 0.455 | 0.2296 | 1.1 |
| 83 | 19.25 | 15.6 | 0.474 | 0.4526 | 1.0 |
| 84 | 19.62 | 15.2 | 0.528 | 0.1728 | 2.5 |

The heat capacity comes to 2.31 MJ/(m³ K), and the last column to 0.369 W/(m K). The mean mode moves at 0.59 km/s and has a width of 0.31 THz, against a mean spacing between branches of 19.89/84 = 0.24 THz. Weighted by the particle conductivity, the median speed is 1.49 km/s, the median lifetime 1.3 ps and the median mean free path 1.4 nm.

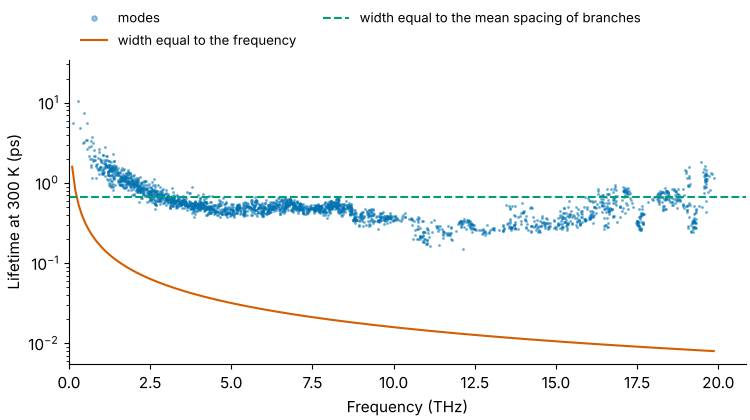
The lifetimes at 300 K of 2,500 modes of S7, picked at random from the mesh's distinct wave vectors. Modes below the dashed line overlap their neighbours, as do some above it where branches crowd. Below the solid line a mode would hardly oscillate, and none of those drawn lies there.

#### The conductivity

Conductivities are in W/(m K). x, y and z are the Cartesian axes in which the conventional cell's unit vectors are a = (1.000, 0.000, −0.001), b = (0.214, 0.977, 0.000), c = (0.073, 0.301, 0.951).

| T (K) | xx | yy | zz | yz | xz | xy | Mean as particles | Mean between branches | Mean in total | Width ÷ frequency, capped at 100%, mean by heat capacity |
| --- | --- | --- | --- | --- | --- | --- | --- | --- | --- | --- |
| 50 | 1.796 | 2.267 | 1.620 | 0.046 | −0.175 | −0.379 | 1.815 | 0.079 | 1.895 | 1.1% |
| 100 | 1.056 | 1.412 | 0.915 | −0.020 | −0.116 | −0.243 | 0.887 | 0.240 | 1.127 | 2.2% |
| 150 | 0.917 | 1.277 | 0.789 | −0.041 | −0.109 | −0.221 | 0.629 | 0.365 | 0.994 | 3.2% |
| 200 | 0.878 | 1.249 | 0.755 | −0.050 | −0.105 | −0.214 | 0.505 | 0.455 | 0.961 | 4.1% |
| 300 | 0.853 | 1.221 | 0.740 | −0.056 | −0.100 | −0.201 | 0.369 | 0.569 | 0.938 | 5.9% |
| 400 | 0.840 | 1.192 | 0.739 | −0.057 | −0.095 | −0.190 | 0.291 | 0.633 | 0.923 | 7.7% |
| 500 | 0.830 | 1.165 | 0.740 | −0.057 | −0.092 | −0.179 | 0.239 | 0.673 | 0.911 | 9.5% |
| 600 | 0.822 | 1.141 | 0.741 | −0.056 | −0.090 | −0.170 | 0.202 | 0.700 | 0.901 | 11.4% |
| 750 | 0.814 | 1.112 | 0.745 | −0.054 | −0.087 | −0.159 | 0.164 | 0.727 | 0.890 | 14.1% |
| 900 | 0.809 | 1.090 | 0.749 | −0.051 | −0.084 | −0.150 | 0.137 | 0.745 | 0.883 | 16.9% |

At 300 K the principal values are 0.638, 0.866 and 1.31, and the terms between branches give 61% of the mean. From 300 to 600 K the mean goes as T to the power −0.06, where particles with a classical heat capacity would give −1. The value at 50 K hangs on few modes, and is the least sure.

With the heat capacity C, the mean conductivity gives the diffusivity κ/C, which sets how fast a change of temperature spreads, and the effusivity √(κC), which sets how much heat a surface takes up.

| T (K) | κ (W/(m K)) | C (MJ/(m³ K)) | Diffusivity (mm²/s) | Effusivity (W √s/(m² K)) |
| --- | --- | --- | --- | --- |
| 100 | 1.13 | 1.27 | 0.889 | 1200 |
| 300 | 0.938 | 2.31 | 0.406 | 1470 |
| 600 | 0.901 | 2.61 | 0.345 | 1530 |

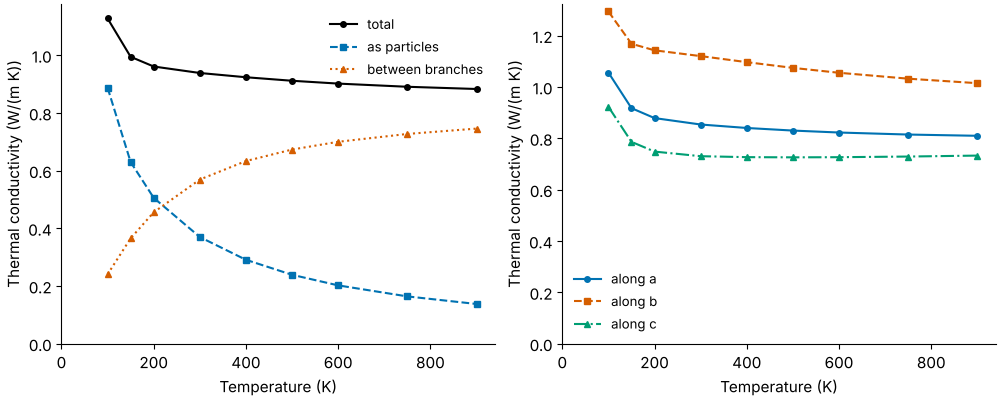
The lattice's thermal conductivity of S7, from the first run (on a mesh, with Lorentzian lines), as the mean over directions with its two parts (left), and in total along the conventional cell's axes (right).

#### Which phonons carry it

| Frequency (THz) | Particle conductivity at 300 K (mW/(m K)) |
| --- | --- |
| 0.00 to 0.99 | 142.2 |
| 0.99 to 1.99 | 67.4 |
| 1.99 to 2.98 | 26.3 |
| 2.98 to 3.97 | 14.0 |
| 3.97 to 4.97 | 11.8 |
| 4.97 to 5.96 | 8.5 |
| 5.96 to 6.96 | 7.2 |
| 6.96 to 7.95 | 4.9 |
| 7.95 to 8.94 | 4.8 |
| 8.94 to 9.94 | 3.5 |
| 9.94 to 10.93 | 3.2 |
| 10.93 to 11.92 | 5.2 |
| 11.92 to 12.92 | 3.8 |
| 12.92 to 13.91 | 17.8 |
| 13.91 to 14.91 | 22.0 |
| 14.91 to 15.90 | 5.4 |
| 15.90 to 16.89 | 7.3 |
| 16.89 to 17.89 | 3.9 |
| 17.89 to 18.88 | 5.7 |
| 18.88 to 19.87 | 4.5 |

| Mean free path up to (nm) | Share of the particle conductivity |
| --- | --- |
| 0.12 | 0.5% |
| 0.24 | 5.2% |
| 0.48 | 20.1% |
| 0.96 | 38.2% |
| 1.9 | 56.1% |
| 3.9 | 66.8% |
| 7.7 | 76.4% |
| 15 | 86.2% |
| 31 | 93.5% |

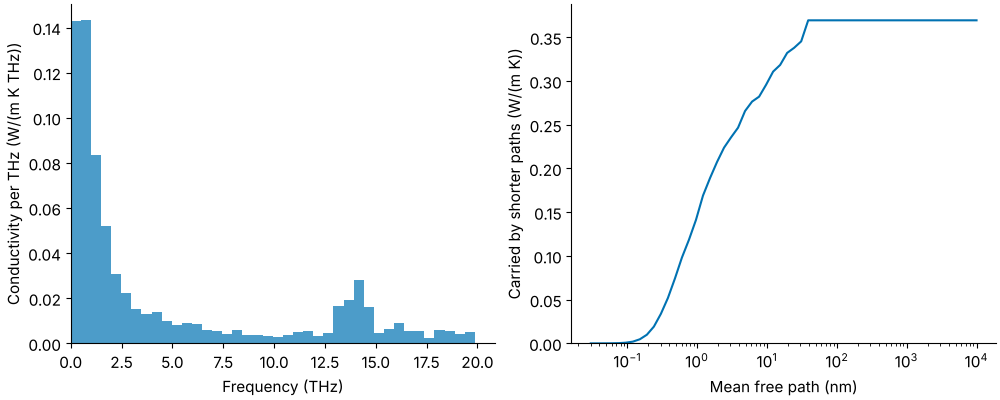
Which phonons of S7 carry the particle part of the conductivity at 300 K, by frequency (left) and accumulated over mean free path (right). Half of it comes from under 1.5 THz, and half from paths shorter than 1.4 nm.

Walls a distance L apart add a rate of about v/L to each mode. This is the mean conductivity with them, taking the terms between branches as unchanged, beside that of an isotopically pure crystal.

| T (K) | Large crystal | L = 10 nm | L = 30 nm | L = 100 nm | L = 1,000 nm | No isotopes |
| --- | --- | --- | --- | --- | --- | --- |
| 100 | 1.13 | 0.682 | 0.840 | 0.981 | 1.10 | 1.13 |
| 300 | 0.938 | 0.848 | 0.891 | 0.919 | 0.936 | 0.938 |
| 600 | 0.901 | 0.871 | 0.887 | 0.896 | 0.901 | 0.902 |

#### Convergence

At 300 K, as means over directions in W/(m K):

| Run | Wave vectors | Range of the constants (Å) | As particles | Between branches | Total |
| --- | --- | --- | --- | --- | --- |
| Main | 216 | 5.49 | 0.369 | 0.569 | 0.938 |
| Coarser mesh | 84 | 5.49 | 0.336 | 0.565 | 0.901 |
| Coarser mesh and shorter range | 84 | 4.51 | 0.362 | 0.563 | 0.925 |

The runs' differences give an error bar on the mean at 300 K. Where the finer mesh gives more, what a mesh misses is taken to go as its spacing.

| Source | Arithmetic | Change (W/(m K)) |
| --- | --- | --- |
| Mesh, carried on to an endless one | (0.938 − 0.901)/(∛(216/84) − 1) | 0.100 |
| Range of the constants | 0.925 − 0.901 | 0.024 |

The root of the sum of their squares is 0.103 W/(m K).

A finite mesh misses the longest sound waves, and relaxation times treat collisions that keep the crystal momentum as if they resisted the flow. Both tend to make the value too low, and leaving out four-phonon scattering and defects makes it too high.

### The polymorph's values

At 300 K the mean is 0.94 ± 0.10 W/(m K). That bar is the mean's alone, and covers the mesh and the range of the third-order constants, but those constants weren't tested against DFT for S7. It doesn't cover the harmonic supercell's size, four-phonon scattering, the shift of frequencies with temperature or defects, which may matter more.

At 300 K S7 conducts 0.853, 1.12 and 0.730 W/(m K) along its conventional axes a, b and c. Half of its particle part comes from mean free paths under 1.4 nm, and grains of 30 nm would bring the mean down to 0.891 W/(m K).

With the force constants interpolated between the supercell's own wave vectors, S7 has imaginary modes down to 0.44i THz, which are left out of any sum that meets them. At q = (−1/9, −1/6, −1/18) in the conventional cell's reciprocal axes, interpolation gives 0.42i THz, and a supercell that holds that wave vector gives 0.38 THz. So that mode is an artefact of the interpolation. False softness tends to overstate the atoms' thermal motion, and makes other values that hang on the lowest modes less sure. In S7 45% of the rms force at 600 K isn't harmonic, so its values at that temperature and above are rough. No separate long-range electric term is added to the phonons, so the splitting of longitudinal from transverse optical modes is missing at Γ and rough near it. The values are for a perfect crystal, and assume that the phase survives at each temperature.





Further known sources of error: the Lorentzian lines, which overstate the terms between branches.

## Inelastic neutron scattering of polymorph S7

The phonons here are calculated in the learned interatomic potential that was used for the structure search.

A neutron that creates a phonon loses that phonon's energy, so the scattering at each momentum transfer Q maps the spectrum. For one mode of angular frequency ω and eigenvector e, the strength is |Σ b·exp(−Q·U·Q/2)·(Q·e)/√m|²·(n + 1)·ħ/(2ω). Σ runs over the primitive cell's N atoms, b is the natural element's coherent scattering length in pymatgen's table, U the atom's mean square displacement, m its mass and n the mode's occupation. The dynamical matrix is taken at Q with the atoms' positions in its phases, so e already holds the phase factor through which the atoms interfere. S(Q, E) is the sum of the strengths in an energy bin, averaged over the directions of Q, and divided by N and by the bin's width. Modes under 0.1 THz are left out.

### Polymorph S7

The phonons are the learned potential's, from a supercell of 2324 atoms. In each of 40 shells of Q, 0.25 1/Å thick, 100 vectors were drawn at random. The table gives S(Q, E) in thousandths of fm² per meV and atom, averaged over ranges of Q in 1/Å. Empty rows are skipped. Below the optical modes the scattering comes from few of the vectors, and is the least sure. Warming fills the low modes, but its thermal factor also weakens every one-phonon line, so the warm spectrum can lie under the cold one at high energies.

| Energy (meV) | 20 K, Q 0 to 2 | 20 K, Q 2 to 4 | 20 K, Q 4 to 6 | 20 K, Q 6 to 8 | 20 K, Q 8 to 10 | 300 K, Q 2 to 10 |
| --- | --- | --- | --- | --- | --- | --- |
| 0.0 to 2.1 | 2.0 | 16.6 | 38.8 | 83.6 | 97.2 | 262.1 |
| 2.1 to 4.3 | 4.3 | 48.1 | 123.7 | 228.2 | 279.9 | 463.9 |
| 4.3 to 6.4 | 5.8 | 62.9 | 152.3 | 279.0 | 353.4 | 393.7 |
| 6.4 to 8.6 | 5.8 | 61.8 | 146.9 | 273.3 | 342.9 | 292.2 |
| 8.6 to 10.7 | 4.1 | 51.2 | 115.0 | 203.4 | 267.3 | 189.1 |
| 10.7 to 12.8 | 3.4 | 42.9 | 103.9 | 176.7 | 237.6 | 138.7 |
| 12.8 to 15.0 | 3.3 | 37.1 | 92.9 | 155.3 | 210.2 | 104.9 |
| 15.0 to 17.1 | 3.3 | 31.5 | 79.2 | 135.9 | 178.3 | 82.9 |
| 17.1 to 19.3 | 2.5 | 25.2 | 65.1 | 109.7 | 144.4 | 63.4 |
| 19.3 to 21.4 | 2.1 | 21.1 | 50.4 | 82.7 | 117.8 | 50.3 |
| 21.4 to 23.5 | 1.6 | 17.0 | 44.5 | 73.0 | 103.1 | 43.1 |
| 23.5 to 25.7 | 1.9 | 18.9 | 47.0 | 79.0 | 110.9 | 42.5 |
| 25.7 to 27.8 | 2.3 | 17.6 | 42.5 | 73.7 | 103.9 | 34.8 |
| 27.8 to 29.9 | 3.9 | 21.5 | 56.4 | 97.5 | 127.5 | 39.3 |
| 29.9 to 32.1 | 2.5 | 14.1 | 33.8 | 60.2 | 82.6 | 25.9 |
| 32.1 to 34.2 | 3.6 | 18.9 | 45.7 | 79.2 | 114.6 | 32.3 |
| 34.2 to 36.4 | 3.1 | 13.9 | 35.4 | 60.2 | 82.9 | 24.6 |
| 36.4 to 38.5 | 1.9 | 8.8 | 21.4 | 39.5 | 55.3 | 17.4 |
| 38.5 to 40.6 | 1.4 | 6.8 | 18.2 | 33.4 | 45.2 | 15.8 |
| 40.6 to 42.8 | 0.6 | 2.8 | 7.1 | 13.0 | 17.8 | 6.2 |
| 42.8 to 44.9 | 0.4 | 3.3 | 7.0 | 14.7 | 18.1 | 6.6 |
| 44.9 to 47.1 | 0.4 | 3.5 | 8.3 | 16.4 | 20.9 | 7.2 |
| 47.1 to 49.2 | 0.4 | 3.0 | 7.0 | 14.2 | 19.7 | 6.5 |
| 49.2 to 51.3 | 0.5 | 5.2 | 12.3 | 20.3 | 30.9 | 10.8 |
| 51.3 to 53.5 | 0.3 | 2.1 | 4.2 | 9.2 | 13.5 | 4.0 |
| 53.5 to 55.6 | 0.3 | 1.9 | 4.9 | 8.1 | 12.7 | 3.7 |
| 55.6 to 57.8 | 0.7 | 3.7 | 9.4 | 15.1 | 21.8 | 6.7 |
| 57.8 to 59.9 | 0.4 | 2.3 | 6.7 | 10.6 | 16.9 | 4.6 |
| 59.9 to 62.0 | 0.4 | 2.5 | 6.9 | 11.1 | 15.4 | 4.7 |
| 62.0 to 64.2 | 0.9 | 5.2 | 13.9 | 23.1 | 34.9 | 10.1 |
| 64.2 to 66.3 | 0.8 | 3.9 | 10.4 | 16.7 | 28.2 | 7.7 |
| 66.3 to 68.5 | 0.8 | 5.0 | 13.0 | 19.3 | 30.7 | 7.8 |
| 68.5 to 70.6 | 0.5 | 3.6 | 9.0 | 15.0 | 23.3 | 5.4 |
| 70.6 to 72.7 | 0.5 | 2.6 | 6.8 | 11.5 | 17.1 | 4.4 |
| 72.7 to 74.9 | 0.5 | 1.6 | 4.7 | 7.5 | 12.2 | 3.1 |
| 74.9 to 77.0 | 0.9 | 3.6 | 9.4 | 16.1 | 23.9 | 5.6 |
| 77.0 to 79.2 | 0.9 | 3.4 | 8.9 | 16.0 | 24.8 | 5.8 |
| 79.2 to 81.3 | 0.9 | 3.4 | 8.4 | 14.6 | 24.1 | 5.7 |
| 81.3 to 83.4 | 0.1 | 0.4 | 1.2 | 2.0 | 2.6 | 0.7 |

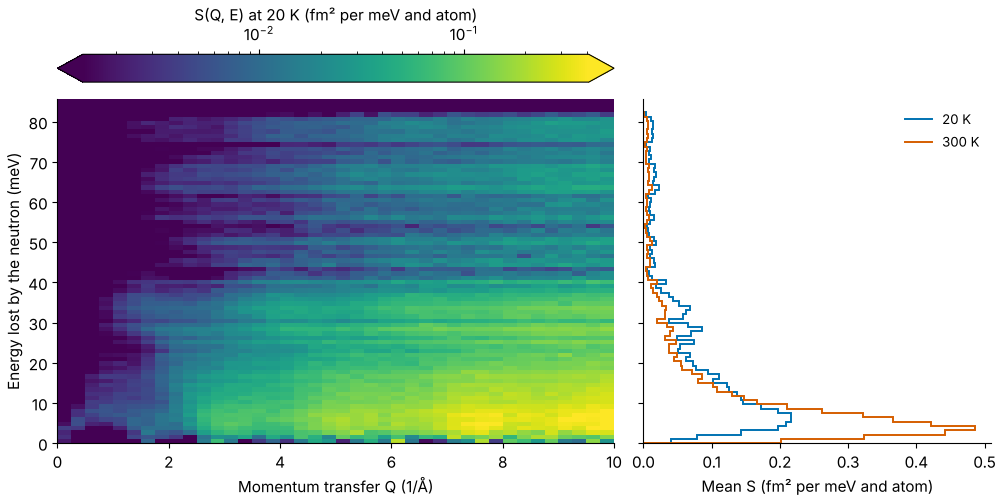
The coherent one-phonon scattering by a powder of S7 at 20 K (left, on a logarithmic scale), and its mean over Q from 2 to 10 1/Å at two temperatures (right). The speckle comes from sampling 100 vectors in each shell of Q.

These are the peaks of the mean spectrum at 20 K. A peak is a bin, 1.07 meV wide, that stands over three combined standard errors above the dip between it and any higher one. The search starts after the first bin that lies wholly above 0.1 THz, and at most the ten highest are listed.

| Energy (meV) | THz | S (fm² per meV and atom) | Standard error of S over ten batches of directions |
| --- | --- | --- | --- |
| 5.9 | 1.42 | 0.2155 | ±0.0043 |
| 16.6 | 4.01 | 0.1101 | ±0.0021 |
| 25.1 | 6.08 | 0.0739 | ±0.0009 |
| 28.3 | 6.85 | 0.0856 | ±0.0016 |
| 33.7 | 8.15 | 0.0676 | ±0.0009 |
| 40.1 | 9.70 | 0.0328 | ±0.0008 |
| 44.4 | 10.73 | 0.0166 | ±0.0008 |
| 49.7 | 12.03 | 0.0187 | ±0.0003 |
| 63.6 | 15.39 | 0.0222 | ±0.0006 |
| 66.9 | 16.16 | 0.0183 | ±0.0004 |

### Limits

As a test, six supercells were drawn from the harmonic phonons' own distribution of displacements, with zero-point motion. This is the rms force that the harmonic constants miss in them, as a share of the whole, at the first of 100, 300 and 600 K where it passes 40%. The test's supercell is smaller than the phonons', and has harmonic constants of its own. A large share need not shift an element's mean frequency much.

| T (K) | All atoms of S7 | F | Ga | Sb |
| --- | --- | --- | --- | --- |
| 600 | 45% | 46% | 36% | 46% |

The bars cover the sampling alone. Incoherent scattering, absorption, scattering by several phonons and the modes' widths are left out, as is which Q and E an instrument can reach. With the force constants interpolated between the supercell's own wave vectors, S7 has imaginary modes down to 0.44i THz, which are left out of any sum that meets them. At q = (−1/9, −1/6, −1/18) in the conventional cell's reciprocal axes, interpolation gives 0.42i THz, and a supercell that holds that wave vector gives 0.38 THz. So that mode is an artefact of the interpolation. False softness tends to overstate the atoms' thermal motion, and makes other values that hang on the lowest modes less sure. In S7 45% of the rms force at 600 K isn't harmonic, so its values at that temperature and above are rough. No separate long-range electric term is added to the phonons, so the splitting of longitudinal from transverse optical modes is missing at Γ and rough near it.

## Local structure and the atoms' vibrations of polymorph S7

The phonons here are calculated in the learned interatomic potential that was used for the structure search.

Total scattering and X-ray absorption fine structure see distances between atoms, blurred by vibration. Neighbours tend to move together, so the blur is less than their separate motions would give. For two atoms joined by the unit vector d, the mean square relative displacement is σ² = d·U₁·d + d·U₂·d − 2⟨(d·u₁)(d·u₂)⟩, where U is an atom's own mean square displacement and the last term is summed over all the phonons with their phases.

### Polymorph S7

The phonons are the learned potential's, from a supercell of 2324 atoms and a mesh of 14×8×6 wave vectors. Distances are those of its static structure, with no thermal expansion.

#### Near contacts

Each row is a set of contacts that symmetry makes equal, in the first shell of its two elements. Two elements are listed if their shortest distance is within 1.25 times the larger of their nearest-neighbour distances. A shell ends at the widest gap in their distances that begins within 1.35 times the shortest. σ² is in Å². The last column is the share of the two atoms' separate motion at 300 K that their moving together removes.

| Pair | Length (Å) | In the primitive cell | σ² at 20 K | σ² at 100 K | σ² at 200 K | σ² at 300 K | σ² at 450 K | σ² at 600 K | Correlation |
| --- | --- | --- | --- | --- | --- | --- | --- | --- | --- |
| Ga–F | 1.822 | 1 | 0.0022 | 0.0022 | 0.0024 | 0.0027 | 0.0035 | 0.0043 | 87% |
| Ga–F | 1.851 | 1 | 0.0024 | 0.0024 | 0.0027 | 0.0032 | 0.0041 | 0.0051 | 88% |
| Ga–F | 1.866 | 1 | 0.0025 | 0.0025 | 0.0028 | 0.0034 | 0.0044 | 0.0056 | 83% |
| Ga–F | 1.868 | 1 | 0.0025 | 0.0026 | 0.0029 | 0.0034 | 0.0045 | 0.0056 | 85% |
| Ga–F | 1.872 | 1 | 0.0025 | 0.0026 | 0.0029 | 0.0035 | 0.0045 | 0.0057 | 84% |
| Ga–F | 1.872 | 1 | 0.0023 | 0.0024 | 0.0027 | 0.0032 | 0.0042 | 0.0052 | 83% |
| Ga–F | 1.881 | 1 | 0.0025 | 0.0026 | 0.0030 | 0.0036 | 0.0047 | 0.0059 | 82% |
| Ga–F | 1.891 | 1 | 0.0025 | 0.0026 | 0.0029 | 0.0035 | 0.0045 | 0.0057 | 83% |
| Ga–F | 1.893 | 1 | 0.0024 | 0.0025 | 0.0030 | 0.0036 | 0.0048 | 0.0061 | 82% |
| Ga–F | 1.916 | 1 | 0.0027 | 0.0028 | 0.0033 | 0.0040 | 0.0053 | 0.0067 | 84% |
| Ga–F | 1.934 | 1 | 0.0029 | 0.0030 | 0.0036 | 0.0045 | 0.0060 | 0.0077 | 78% |
| Ga–F | 1.936 | 1 | 0.0029 | 0.0030 | 0.0036 | 0.0045 | 0.0060 | 0.0077 | 79% |
| Sb–F | 1.882 | 1 | 0.0016 | 0.0016 | 0.0017 | 0.0018 | 0.0022 | 0.0026 | 94% |
| Sb–F | 1.896 | 1 | 0.0017 | 0.0017 | 0.0018 | 0.0019 | 0.0023 | 0.0028 | 95% |
| Sb–F | 1.903 | 1 | 0.0017 | 0.0017 | 0.0018 | 0.0020 | 0.0024 | 0.0030 | 93% |
| Sb–F | 1.912 | 1 | 0.0018 | 0.0018 | 0.0019 | 0.0021 | 0.0025 | 0.0031 | 95% |
| Sb–F | 1.918 | 1 | 0.0018 | 0.0018 | 0.0019 | 0.0021 | 0.0026 | 0.0032 | 94% |
| Sb–F | 1.921 | 1 | 0.0018 | 0.0018 | 0.0019 | 0.0022 | 0.0027 | 0.0033 | 95% |
| Sb–F | 1.923 | 1 | 0.0018 | 0.0019 | 0.0019 | 0.0022 | 0.0027 | 0.0033 | 94% |
| Sb–F | 1.949 | 1 | 0.0020 | 0.0020 | 0.0022 | 0.0025 | 0.0032 | 0.0040 | 94% |
| Sb–F | 1.955 | 1 | 0.0021 | 0.0021 | 0.0022 | 0.0026 | 0.0033 | 0.0040 | 93% |
| Sb–F | 1.958 | 1 | 0.0021 | 0.0021 | 0.0024 | 0.0028 | 0.0035 | 0.0044 | 91% |
| Sb–F | 1.969 | 1 | 0.0022 | 0.0022 | 0.0024 | 0.0029 | 0.0037 | 0.0046 | 91% |
| Sb–F | 2.077 | 1 | 0.0030 | 0.0033 | 0.0041 | 0.0053 | 0.0074 | 0.0095 | 81% |
| Sb–F | 2.092 | 1 | 0.0028 | 0.0030 | 0.0038 | 0.0049 | 0.0067 | 0.0086 | 80% |
| Sb–F | 2.138 | 1 | 0.0029 | 0.0032 | 0.0042 | 0.0054 | 0.0075 | 0.0097 | 71% |
| Sb–F | 2.161 | 1 | 0.0031 | 0.0036 | 0.0049 | 0.0065 | 0.0092 | 0.0120 | 75% |
| Sb–F | 2.166 | 1 | 0.0033 | 0.0036 | 0.0047 | 0.0061 | 0.0085 | 0.0111 | 72% |
| Sb–F | 2.171 | 1 | 0.0038 | 0.0044 | 0.0062 | 0.0085 | 0.0120 | 0.0157 | 73% |
| Sb–F | 2.232 | 1 | 0.0036 | 0.0043 | 0.0063 | 0.0085 | 0.0122 | 0.0159 | 73% |
| Sb–F | 2.237 | 1 | 0.0039 | 0.0046 | 0.0065 | 0.0089 | 0.0127 | 0.0167 | 71% |

Where a shell is narrow, a measurement sees its thermal σ² and the static variance of its lengths added together. By kind, and split at any gap of over 0.2 Å, these are:

| Pair | Contacts in the primitive cell | Mean length (Å) | Static variance (Å²) | Thermal σ² at 20 K (Å²) | At 300 K | Range of lengths (Å) | Range of σ² at 300 K |
| --- | --- | --- | --- | --- | --- | --- | --- |
| Ga–F | 12 | 1.883 | 0.0010 | 0.0025 | 0.0036 | 1.822 to 1.936 | 0.0027 to 0.0045 |
| Sb–F | 19 | 2.024 | 0.0149 | 0.0025 | 0.0042 | 1.882 to 2.237 | 0.0018 to 0.0089 |

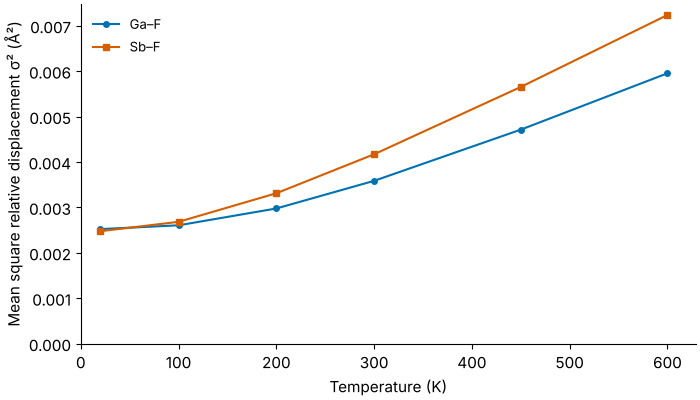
The mean σ² of each kind of near contact in S7. A stiff bond has a small value that rises slowly.

#### Pair distribution

Every pair within 13.5 Å adds a Gaussian of variance σ² at its distance. With ρᵢⱼ(r) the pairs of two elements per Å and per atom, each counted from both of its atoms, ρ the atoms per Å³ and w an element's weight, G(r) = Σ wᵢ·wⱼ·ρᵢⱼ(r)/(⟨w⟩²·r) − 4πr·ρ. Here ρ = 1/15.121. For X-rays w is taken as the atomic number, and for neutrons it is the natural element's scattering length in pymatgen's table. At 300 K, in 1/Å²:

| r (Å) | X-rays | neutrons |
| --- | --- | --- |
| 1.20 | −1.00 | −1.00 |
| 1.30 | −1.08 | −1.08 |
| 1.40 | −1.16 | −1.16 |
| 1.50 | −1.25 | −1.25 |
| 1.60 | −1.33 | −1.33 |
| 1.70 | −1.37 | −1.35 |
| 1.80 | −0.07 | 0.38 |
| 1.90 | 4.58 | 4.27 |
| 2.00 | 0.82 | 0.40 |
| 2.10 | −0.29 | −0.74 |
| 2.20 | −0.49 | −0.92 |
| 2.30 | −1.17 | −1.32 |
| 2.40 | −1.29 | −1.00 |
| 2.50 | −1.03 | 0.24 |
| 2.60 | −0.65 | 2.06 |
| 2.70 | −0.58 | 2.57 |
| 2.80 | −0.93 | 1.33 |
| 2.90 | −1.13 | 0.18 |
| 3.00 | −1.12 | −0.30 |
| 3.10 | −1.60 | −0.78 |
| 3.20 | −1.66 | −0.96 |
| 3.30 | −1.61 | −1.01 |
| 3.40 | −1.53 | −0.99 |
| 3.50 | −1.38 | −0.96 |
| 3.60 | −0.92 | −0.86 |
| 3.70 | −0.06 | −0.38 |
| 3.80 | 0.78 | −0.18 |
| 3.90 | 0.63 | −0.61 |
| 4.00 | 0.66 | −0.53 |
| 4.10 | 1.05 | −0.01 |
| 4.20 | 1.56 | 0.63 |
| 4.30 | 1.65 | 0.93 |
| 4.40 | 1.56 | 0.98 |
| 4.50 | 1.68 | 0.90 |
| 4.60 | 2.09 | 0.93 |
| 4.70 | 2.33 | 1.08 |
| 4.80 | 1.86 | 0.97 |
| 4.90 | 1.25 | 0.64 |
| 5.00 | 0.89 | 0.27 |
| 5.10 | 0.68 | −0.02 |
| 5.20 | 0.45 | −0.19 |
| 5.30 | −0.06 | −0.36 |
| 5.40 | −0.58 | −0.51 |
| 5.50 | −0.77 | −0.56 |
| 5.60 | −0.69 | −0.37 |
| 5.70 | −0.61 | −0.13 |
| 5.80 | −0.67 | −0.02 |
| 5.90 | −0.74 | −0.04 |
| 6.00 | −0.71 | −0.06 |
| 6.10 | −0.73 | −0.08 |
| 6.20 | −0.92 | −0.14 |
| 6.30 | −1.13 | −0.20 |
| 6.40 | −1.04 | −0.22 |
| 6.50 | −0.62 | −0.12 |
| 6.60 | −0.48 | −0.07 |
| 6.70 | −0.56 | −0.10 |
| 6.80 | −0.60 | −0.15 |
| 6.90 | −0.71 | −0.26 |
| 7.00 | −0.91 | −0.47 |
| 7.10 | −1.02 | −0.58 |
| 7.20 | −1.03 | −0.50 |
| 7.30 | −0.87 | −0.23 |
| 7.40 | −0.30 | 0.23 |
| 7.50 | 0.34 | 0.59 |
| 7.60 | 0.69 | 0.58 |
| 7.70 | 0.80 | 0.36 |
| 7.80 | 0.63 | 0.10 |
| 7.90 | 0.56 | 0.04 |
| 8.00 | 0.81 | 0.15 |

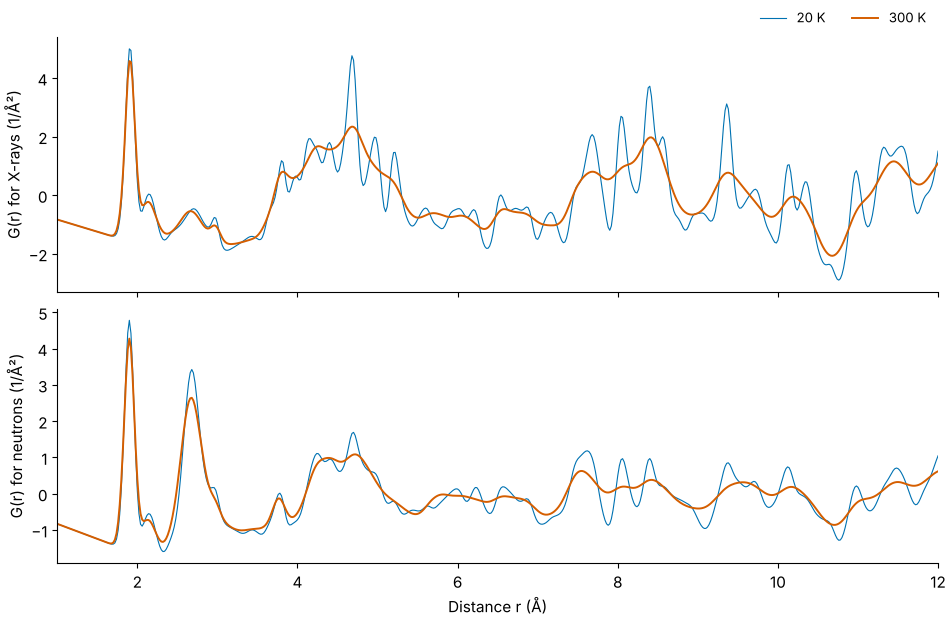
The reduced pair distribution function of S7 at 20 and 300 K, weighted for X-rays and for neutrons. The peaks' widths come from harmonic vibration alone, with no instrument's blur.

#### Kinetic energies and isotopes

An atom's kinetic energy K is half of its share of every mode's energy, and its mean force constant is its mass times its mean square angular frequency. K exceeds the classical 3kT/2 by an amount that, when hot, goes as the force constant over the mass, so among one element's sites the stiffest draws the heavy isotopes most. Modes too soft to count elsewhere are given their classical energy here. For a nominal isotope one unit heavier than the element's mean mass m, whether or not it has one, ln β = (K/kT − 3/2)/(m + 1), to first order in the mass. For the first site below at 300 K that is (45.862/25.852 − 1.5)/(19.00 + 1) = 13.70×10⁻³. Between two phases at equilibrium the difference of their 1000 ln β is the vibrational part of the fractionation, per thousand. In the heaviest elements the nucleus's size matters more.

| Element | Atoms | Nearest neighbour (Å) | K at 20 K (meV) | K at 300 K | K at 600 K | Force constant (N/m) | 1000 ln β at 300 K | At 600 K |
| --- | --- | --- | --- | --- | --- | --- | --- | --- |
| F | 1 | 1.949 | 24.698 | 45.862 | 81.318 | 116 | 13.70 | 3.64 |
| F | 1 | 1.891 | 32.581 | 48.800 | 82.855 | 163 | 19.38 | 5.13 |
| F | 1 | 1.955 | 26.068 | 46.067 | 81.410 | 118 | 14.10 | 3.73 |
| F | 1 | 1.923 | 25.381 | 46.430 | 81.653 | 127 | 14.80 | 3.96 |
| F | 1 | 1.868 | 27.733 | 46.698 | 81.742 | 129 | 15.32 | 4.05 |
| F | 1 | 2.077 | 23.858 | 44.590 | 80.578 | 92 | 11.24 | 2.92 |
| F | 1 | 1.912 | 26.726 | 47.149 | 82.061 | 139 | 16.19 | 4.36 |
| F | 1 | 1.866 | 27.649 | 46.549 | 81.656 | 126 | 15.03 | 3.97 |
| F | 1 | 1.851 | 26.692 | 46.377 | 81.587 | 124 | 14.70 | 3.90 |
| F | 1 | 1.872 | 28.504 | 46.774 | 81.765 | 129 | 15.47 | 4.07 |
| F | 1 | 1.903 | 29.733 | 48.171 | 82.604 | 156 | 18.17 | 4.88 |
| F | 1 | 1.872 | 29.202 | 48.034 | 82.535 | 154 | 17.90 | 4.82 |
| F | 1 | 1.896 | 28.242 | 47.777 | 82.413 | 151 | 17.41 | 4.70 |
| F | 1 | 1.822 | 27.887 | 47.010 | 81.941 | 135 | 15.92 | 4.24 |
| F | 1 | 1.882 | 27.998 | 48.072 | 82.613 | 157 | 17.98 | 4.89 |
| F | 1 | 1.958 | 25.408 | 45.922 | 81.340 | 116 | 13.82 | 3.66 |
| F | 1 | 1.921 | 26.132 | 46.733 | 81.816 | 132 | 15.39 | 4.12 |
| F | 1 | 1.934 | 31.388 | 47.951 | 82.380 | 148 | 17.74 | 4.67 |
| F | 1 | 1.881 | 28.921 | 47.088 | 81.947 | 135 | 16.07 | 4.25 |
| F | 1 | 1.918 | 26.400 | 46.924 | 81.929 | 135 | 15.76 | 4.23 |
| F | 1 | 1.969 | 23.991 | 45.427 | 81.073 | 108 | 12.86 | 3.40 |
| Ga | 1 | 1.822 | 24.558 | 45.263 | 80.965 | 384 | 3.55 | 0.93 |
| Ga | 1 | 1.851 | 24.582 | 45.173 | 80.909 | 377 | 3.50 | 0.92 |
| Sb | 1 | 1.882 | 14.496 | 42.033 | 79.288 | 342 | 1.03 | 0.27 |
| Sb | 1 | 1.903 | 14.686 | 41.711 | 79.098 | 303 | 0.92 | 0.24 |
| Sb | 1 | 1.912 | 14.651 | 42.359 | 79.467 | 378 | 1.13 | 0.30 |
| Sb | 1 | 1.918 | 14.808 | 42.414 | 79.497 | 384 | 1.15 | 0.31 |
| Sb | 1 | 1.896 | 14.918 | 42.079 | 79.303 | 345 | 1.04 | 0.28 |

### Limits

As a test, six supercells were drawn from the harmonic phonons' own distribution of displacements, with zero-point motion. This is the rms force that the harmonic constants miss in them, as a share of the whole, at the first of 100, 300 and 600 K where it passes 40%. The test's supercell is smaller than the phonons', and has harmonic constants of its own. A large share need not shift an element's mean frequency much.

| T (K) | All atoms of S7 | F | Ga | Sb |
| --- | --- | --- | --- | --- |
| 600 | 45% | 46% | 36% | 46% |

The motion is harmonic, so the peaks are symmetric. These values have no error bar of their own. With the force constants interpolated between the supercell's own wave vectors, S7 has imaginary modes down to 0.44i THz, which are left out of any sum that meets them. At q = (−1/9, −1/6, −1/18) in the conventional cell's reciprocal axes, interpolation gives 0.42i THz, and a supercell that holds that wave vector gives 0.38 THz. So that mode is an artefact of the interpolation. False softness tends to overstate the atoms' thermal motion, and makes other values that hang on the lowest modes less sure. In S7 45% of the rms force at 600 K isn't harmonic, so its values at that temperature and above are rough. No separate long-range electric term is added to the phonons, so the splitting of longitudinal from transverse optical modes is missing at Γ and rough near it.
